# Simulated properties of Li4Fe2SnBr14, polymorph S111

The nominal charges in Li4Fe2SnBr14 are Li +1, Fe +3, Sn +4 and Br -1. A structure search gave the polymorphs and their orderings their names. “The learned potential” is the interatomic potential of that search. These logs supplement a report on the compound, whose other calculations supply the inputs that aren't derived here.

S111, an ordered state, as relaxed in r²SCAN+rVV10 with no U, in fractional coordinates:
P1; a 9.793, b 13.723, c 14.060, α 109.6, β 104.5, γ 102.9
Li 0.538 0.375 0.034
Li 0.118 0.955 0.307
Li 0.665 0.334 0.834
Li 0.402 0.237 0.449
Li 0.219 0.711 0.360
Li 0.794 0.288 0.633
Li 0.933 0.427 0.216
Li 0.073 0.577 0.787
Li 0.895 0.044 0.696
Li 0.445 0.625 0.976
Li 0.600 0.762 0.552
Li 0.737 0.905 0.116
Fe 0.025 0.180 0.261
Fe 0.627 0.147 0.069
Fe 0.702 0.522 0.599
Fe 0.308 0.484 0.404
Fe 0.359 0.852 0.929
Fe 0.984 0.826 0.740
Sn 0.500 0.999 0.498
Sn 0.170 0.329 0.835
Sn 0.836 0.667 0.170
Br 0.386 0.246 0.823
Br 0.289 0.084 0.515
Br 0.486 0.008 0.879
Br 0.183 0.325 0.456
Br 0.577 0.380 0.658
Br 0.092 0.947 0.669
Br 0.013 0.201 0.632
Br 0.283 0.479 0.773
Br 0.386 0.854 0.565
Br 0.228 0.106 0.242
Br 0.441 0.227 0.099
Br 0.809 0.266 0.268
Br 0.862 0.068 0.064
Br 0.665 0.133 0.703
Br 0.047 0.582 0.152
Br 0.952 0.420 0.846
Br 0.154 0.341 0.211
Br 0.849 0.658 0.791
Br 0.242 0.718 0.992
Br 0.756 0.286 0.009
Br 0.670 0.535 0.964
Br 0.951 0.812 0.103
Br 0.049 0.187 0.896
Br 0.898 0.442 0.576
Br 0.108 0.560 0.425
Br 0.474 0.598 0.604
Br 0.530 0.400 0.401
Br 0.323 0.466 0.037
Br 0.716 0.918 0.487
Br 0.621 0.750 0.182
Br 0.818 0.674 0.544
Br 0.517 0.993 0.126
Br 0.909 0.049 0.325
Br 0.427 0.617 0.344
Br 0.341 0.867 0.297
Br 0.619 0.147 0.436
Br 0.717 0.519 0.231
Br 0.560 0.773 0.910
Br 0.776 0.894 0.759
Br 0.142 0.933 0.935
Br 0.195 0.733 0.730
Br 0.995 0.799 0.371
Li has 6 Br at 2.57–2.88 Å; Fe has 6 Br at 2.38–2.79 Å; Sn has 6 Br at 2.56–2.71 Å.
By those neighbours, the Li polyhedra share corners, edges and faces with one another and form sheets; the Fe polyhedra share edges with one another and form chains; no two Sn share an anion. All the bonds between cations and anions together form a three-dimensional network.

A calculation below may use another cell or other axes, or relax the structure again.

## Charges and bonding of Li4Fe2SnBr14 in polymorph S111

It is one ordered structure, in space group P1.

Bader's analysis divides space at the surfaces across which the electron density has no gradient, so that each nucleus has a basin. The basins were found in the density of all electrons, rebuilt from the projector-augmented waves, with the weights of Yu and Trinkle in critic2. The smooth valence density was then added up in them, since a grid can't resolve the cusps at the nuclei.

The cell has 63 atoms, and these vectors in Å, which fix the axes x, y and z and all fractional coordinates: a₁ = (9.7934, -0.0017, -0.0226); a₂ = (-3.0519, 13.3789, -0.0059); a₃ = (-3.5000, -5.6251, 12.4013). The density is that of r²SCAN+rVV10 in VASP at 600 eV, on a 3×2×2 mesh of k-points, and is tabulated on a grid of 180×240×240 points. A Hubbard U − J of 2.2 eV on the d shell of Fe is added, as calculated in VASP for this composition, chosen within the range tried to match HSE06's moment, and the structure is kept as it was relaxed, without a U and with the relaxation's own spins. The spins are parallel, as in the relaxation, which need not be the lowest order.

```
       N       E                     dE             d eps       ncg     rms          rms(c)
DAV:   1     0.740670556501E+04    0.74067E+04   -0.18737E+05 17640   0.429E+03
DAV:   2     0.140984673103E+04   -0.59969E+04   -0.55113E+04 19200   0.126E+03
DAV:   3    -0.359987364352E+03   -0.17698E+04   -0.16189E+04 20040   0.589E+02
DAV:   4    -0.851689414084E+03   -0.49170E+03   -0.47443E+03 19905   0.397E+02
DAV:   5    -0.956884626773E+03   -0.10520E+03   -0.10361E+03 20100   0.216E+02
DAV:   6    -0.978776561762E+03   -0.21892E+02   -0.21665E+02 20160   0.832E+01    0.685E+01
DAV:   7    -0.825040187628E+03    0.15374E+03   -0.22933E+02 19245   0.169E+02    0.272E+01
DAV:   8    -0.826395568390E+03   -0.13554E+01   -0.49319E+01 20160   0.613E+01    0.223E+01
DAV:   9    -0.825750722371E+03    0.64485E+00   -0.12969E+01 20160   0.252E+01    0.183E+01
DAV:  10    -0.825409783684E+03    0.34094E+00   -0.96747E+00 18375   0.422E+01    0.984E+00
DAV:  11    -0.825639183502E+03   -0.22940E+00   -0.27615E+00 19590   0.138E+01    0.593E+00
DAV:  12    -0.825647749300E+03   -0.85658E-02   -0.81472E-01 19215   0.127E+01    0.308E+00
DAV:  13    -0.825620376756E+03    0.27373E-01   -0.24181E-01 19935   0.551E+00    0.195E+00
DAV:  14    -0.825627515196E+03   -0.71384E-02   -0.68066E-02 19095   0.249E+00    0.102E+00
DAV:  15    -0.825630270011E+03   -0.27548E-02   -0.38154E-02 18195   0.248E+00    0.803E-01
DAV:  16    -0.825632459414E+03   -0.21894E-02   -0.12639E-02 19905   0.690E-01    0.344E-01
DAV:  17    -0.825632222640E+03    0.23677E-03   -0.27739E-03 19185   0.514E-01    0.218E-01
DAV:  18    -0.825631978189E+03    0.24445E-03   -0.13618E-03 19110   0.284E-01    0.116E-01
DAV:  19    -0.825632024544E+03   -0.46354E-04   -0.37451E-04 18585   0.157E-01    0.630E-02
DAV:  20    -0.825632029879E+03   -0.53349E-05   -0.53378E-05 10260   0.102E-01
   1 F= -.82563203E+03 E0= -.82563203E+03  d E =-.520471E-26  mag=    29.9995
```

This is critic2's table, with the atoms in order of atomic number. Volumes are in bohr³, each of 0.14818 Å³. The last column has the valence electrons in each basin, and the columns cp, ncp and mult, which label the sites, aren't used. Nor are Pop and Lap, the sums of the whole density and its Laplacian, which the cusps spoil.

```
* Integrated atomic properties
# Integrable properties 1 to 4
# Id   cp   ncp   Name  Z   mult     Volume            Pop             Lap          electrons
  1    1    1      Li   3   --   2.52453362E+01  2.09689002E+00  5.17690051E-01  2.09685658E+00
  2    2    2      Li   3   --   2.53195151E+01  2.09521356E+00  2.07504167E-01  2.09541047E+00
  3    3    3      Li   3   --   2.66777827E+01  2.08881399E+00  7.08052122E-01  2.08886042E+00
  4    4    4      Li   3   --   2.56219460E+01  2.09378133E+00  2.50114808E-01  2.09387641E+00
  5    5    5      Li   3   --   2.53566230E+01  2.09489429E+00  2.73509188E-01  2.09521655E+00
  6    6    6      Li   3   --   2.52025164E+01  2.09819959E+00  2.65001625E-01  2.09668579E+00
  7    7    7      Li   3   --   2.56866907E+01  2.09353246E+00  1.06698114E-01  2.09360814E+00
  8    8    8      Li   3   --   2.55525039E+01  2.09399635E+00 -5.87225622E-01  2.09412230E+00
  9    9    9      Li   3   --   2.51967421E+01  2.09608624E+00 -7.27658672E-01  2.09601864E+00
  10   10   10     Li   3   --   2.51062073E+01  2.09681048E+00 -2.88873670E-01  2.09641400E+00
  11   11   11     Li   3   --   2.57809914E+01  2.09321780E+00 -2.52597616E-01  2.09324082E+00
  12   12   12     Li   3   --   2.57855922E+01  2.09301071E+00  4.92988776E-01  2.09324460E+00
  13   13   13     Fe   26  --   6.97733779E+01  2.37196146E+01 -8.32186404E-01  1.45072935E+01
  14   14   14     Fe   26  --   7.04176686E+01  2.37685224E+01 -2.25956707E+00  1.45115483E+01
  15   15   15     Fe   26  --   6.96557084E+01  2.40151523E+01 -1.76649554E+00  1.45020538E+01
  16   16   16     Fe   26  --   6.98469367E+01  2.51713126E+01 -3.04610479E-01  1.45069097E+01
  17   17   17     Fe   26  --   6.94192773E+01  2.40627410E+01 -5.87944575E-01  1.45018430E+01
  18   18   18     Fe   26  --   7.06176570E+01  2.40316974E+01 -3.28974532E-01  1.45194756E+01
  19   19   19     Br   35  --   2.41849136E+02  3.46983434E+01 -4.28177063E-01  7.61592361E+00
  20   20   20     Br   35  --   2.39602787E+02  3.53954750E+01 -6.08817119E-01  7.59100225E+00
  21   21   21     Br   35  --   2.29089746E+02  3.48933172E+01  8.73971583E+00  7.50138709E+00
  22   22   22     Br   35  --   2.26178585E+02  3.48018125E+01  2.63456804E+00  7.58426771E+00
  23   23   23     Br   35  --   2.37242841E+02  4.06272976E+01 -5.31561542E+00  7.70439302E+00
  24   24   24     Br   35  --   2.42994753E+02  3.42416766E+01 -2.25097447E+00  7.54338774E+00
  25   25   25     Br   35  --   2.40642917E+02  3.43545885E+01  4.23653524E+00  7.58914855E+00
  26   26   26     Br   35  --   2.40893395E+02  3.47911849E+01  6.01617301E+00  7.59228216E+00
  27   27   27     Br   35  --   2.40844907E+02  3.43388736E+01  9.87602645E-01  7.59261019E+00
  28   28   28     Br   35  --   2.40149332E+02  3.55163152E+01  5.28360393E-01  7.63179631E+00
  29   29   29     Br   35  --   2.44011568E+02  3.43077345E+01 -2.60894882E-01  7.54578846E+00
  30   30   30     Br   35  --   2.26048111E+02  3.45182877E+01 -9.90573367E-01  7.58984071E+00
  31   31   31     Br   35  --   2.28777417E+02  3.54288542E+01  1.37415152E+00  7.58165523E+00
  32   32   32     Br   35  --   2.36475279E+02  3.73004225E+01  4.18491923E+00  7.64657348E+00
  33   33   33     Br   35  --   2.40644812E+02  3.43430678E+01  1.39948598E+00  7.59453002E+00
  34   34   34     Br   35  --   2.36732504E+02  3.46617595E+01 -1.04038580E+00  7.68294973E+00
  35   35   35     Br   35  --   2.25335112E+02  3.52842574E+01 -1.66028219E+00  7.57704507E+00
  36   36   36     Br   35  --   2.25970084E+02  3.82064672E+01 -2.37240502E+00  7.58104549E+00
  37   37   37     Br   35  --   2.39589045E+02  3.45117971E+01  1.16958987E+00  7.64336904E+00
  38   38   38     Br   35  --   2.37131295E+02  3.48415676E+01 -1.51193356E+00  7.70415931E+00
  39   39   39     Br   35  --   2.36305122E+02  3.43820691E+01  9.44428609E-01  7.64942452E+00
  40   40   40     Br   35  --   2.40953445E+02  3.71334736E+01 -1.05276914E+00  7.59138723E+00
  41   41   41     Br   35  --   2.46182058E+02  4.02508608E+01 -2.52100713E+00  7.52065126E+00
  42   42   42     Br   35  --   2.40311465E+02  3.53910428E+01 -3.10881145E+00  7.62601897E+00
  43   43   43     Br   35  --   2.40668848E+02  3.48089384E+01 -4.17103387E-01  7.62594749E+00
  44   44   44     Br   35  --   2.27949443E+02  3.43810565E+01 -1.01445770E+00  7.57874533E+00
  45   45   45     Br   35  --   2.25226036E+02  3.60141913E+01 -5.20434278E-02  7.58203456E+00
  46   46   46     Br   35  --   2.40381756E+02  3.56723159E+01  4.26473380E+00  7.58872934E+00
  47   47   47     Br   35  --   2.40430392E+02  3.63392749E+01  8.40936100E-01  7.58541559E+00
  48   48   48     Br   35  --   2.41181974E+02  3.58705156E+01  3.42815577E+00  7.59081043E+00
  49   49   49     Br   35  --   2.24233029E+02  3.43594083E+01  3.62678486E+00  7.57813995E+00
  50   50   50     Br   35  --   2.24007056E+02  4.15569105E+01 -9.44504405E+00  7.57206807E+00
  51   51   51     Br   35  --   2.40432639E+02  3.65877871E+01 -1.54132158E+00  7.62596822E+00
  52   52   52     Br   35  --   2.40630603E+02  3.50457321E+01 -3.72717904E-01  7.62567505E+00
  53   53   53     Br   35  --   2.40309951E+02  3.46521664E+01 -2.23444738E+00  7.58513753E+00
  54   54   54     Br   35  --   2.40445072E+02  3.43724350E+01 -1.89789537E+00  7.59982445E+00
  55   55   55     Br   35  --   2.40283443E+02  3.43922545E+01  1.60702185E+00  7.59469791E+00
  56   56   56     Br   35  --   2.42091178E+02  3.43929530E+01  6.99791271E-01  7.64072717E+00
  57   57   57     Br   35  --   2.42237153E+02  3.44978796E+01  3.89255299E+00  7.63219915E+00
  58   58   58     Br   35  --   2.30724390E+02  3.42870616E+01 -1.47277112E+00  7.50407771E+00
  59   59   59     Br   35  --   2.26388577E+02  3.89193293E+01 -6.88714471E+00  7.58284657E+00
  60   60   60     Br   35  --   2.39268786E+02  3.77390349E+01  2.47035748E+00  7.58277647E+00
  61   61   61     Sn   50  --   9.84898626E+01  4.68106853E+01  7.32624130E-01  1.22210243E+01
  62   62   62     Sn   50  --   9.87765385E+01  4.66234734E+01 -6.93187018E-01  1.22183837E+01
  63   63   63     Sn   50  --   9.84911476E+01  4.66758647E+01  4.86866966E-01  1.22214550E+01
------------------------------------------------------------------------------------------------
  Sum                            1.09528667E+04  1.80812330E+03 -1.88372096E-11  4.68000000E+02
```

critic2 took 31.1 s, reading the grids included, with 16 threads (Intel(R) Xeon(R) Processor).

The basins hold 468.000 of the cell's 468 valence electrons, and fill 1623.05 of its 1623.05 Å³. An atom's charge is the valence count that the calculation gives it, less the electrons N in its basin. Its radius is that of a sphere of the basin's volume.

The moments are sums of VASP's spin density in soft-edged spheres round the atoms, as large as can be without overlapping (radii Fe 1.08 Å, Br 1.08 Å). They miss the spin between the spheres, so they can lie below VASP's projected moments.

| Site | Atoms | Fractional position | Valence | N | Charge (e) | Volume (Å³) | Radius (Å) | Moment in a sphere (μB) |
| --- | --- | --- | --- | --- | --- | --- | --- | --- |
| Li1 | 1 | 0.538 0.375 0.034 | 3 | 2.097 | +0.903 | 3.74 | 0.96 | 0.00 |
| Li2 | 1 | 0.118 0.955 0.307 | 3 | 2.095 | +0.905 | 3.75 | 0.96 | 0.00 |
| Li3 | 1 | 0.665 0.334 0.834 | 3 | 2.089 | +0.911 | 3.95 | 0.98 | 0.00 |
| Li4 | 1 | 0.402 0.237 0.449 | 3 | 2.094 | +0.906 | 3.80 | 0.97 | 0.00 |
| Li5 | 1 | 0.219 0.711 0.360 | 3 | 2.095 | +0.905 | 3.76 | 0.96 | 0.00 |
| Li6 | 1 | 0.794 0.288 0.633 | 3 | 2.097 | +0.903 | 3.73 | 0.96 | 0.00 |
| Li7 | 1 | 0.933 0.427 0.216 | 3 | 2.094 | +0.906 | 3.81 | 0.97 | 0.00 |
| Li8 | 1 | 0.073 0.577 0.787 | 3 | 2.094 | +0.906 | 3.79 | 0.97 | 0.00 |
| Li9 | 1 | 0.895 0.044 0.696 | 3 | 2.096 | +0.904 | 3.73 | 0.96 | 0.00 |
| Li10 | 1 | 0.445 0.625 0.976 | 3 | 2.096 | +0.904 | 3.72 | 0.96 | 0.00 |
| Li11 | 1 | 0.600 0.762 0.552 | 3 | 2.093 | +0.907 | 3.82 | 0.97 | 0.00 |
| Li12 | 1 | 0.737 0.905 0.116 | 3 | 2.093 | +0.907 | 3.82 | 0.97 | 0.00 |
| Fe1 | 1 | 0.025 0.180 0.261 | 16 | 14.507 | +1.493 | 10.34 | 1.35 | +4.01 |
| Fe2 | 1 | 0.627 0.147 0.069 | 16 | 14.511 | +1.489 | 10.43 | 1.36 | +4.00 |
| Fe3 | 1 | 0.702 0.522 0.599 | 16 | 14.502 | +1.498 | 10.32 | 1.35 | +4.01 |
| Fe4 | 1 | 0.308 0.484 0.404 | 16 | 14.507 | +1.493 | 10.35 | 1.35 | +4.01 |
| Fe5 | 1 | 0.359 0.852 0.929 | 16 | 14.502 | +1.498 | 10.29 | 1.35 | +4.01 |
| Fe6 | 1 | 0.984 0.826 0.740 | 16 | 14.520 | +1.480 | 10.46 | 1.36 | +3.99 |
| Sn1 | 1 | 0.500 0.999 0.498 | 14 | 12.221 | +1.779 | 14.59 | 1.52 | 0.00 |
| Sn2 | 1 | 0.170 0.329 0.835 | 14 | 12.218 | +1.782 | 14.64 | 1.52 | 0.00 |
| Sn3 | 1 | 0.836 0.667 0.170 | 14 | 12.222 | +1.778 | 14.59 | 1.52 | 0.00 |
| Br1 | 1 | 0.386 0.246 0.823 | 7 | 7.616 | -0.616 | 35.84 | 2.05 | +0.01 |
| Br2 | 1 | 0.289 0.084 0.515 | 7 | 7.591 | -0.591 | 35.51 | 2.04 | +0.01 |
| Br3 | 1 | 0.486 0.008 0.879 | 7 | 7.501 | -0.501 | 33.95 | 2.01 | +0.18 |
| Br4 | 1 | 0.183 0.325 0.456 | 7 | 7.584 | -0.584 | 33.52 | 2.00 | +0.15 |
| Br5 | 1 | 0.577 0.380 0.658 | 7 | 7.704 | -0.704 | 35.16 | 2.03 | +0.09 |
| Br6 | 1 | 0.092 0.947 0.669 | 7 | 7.543 | -0.543 | 36.01 | 2.05 | +0.16 |
| Br7 | 1 | 0.013 0.201 0.632 | 7 | 7.589 | -0.589 | 35.66 | 2.04 | 0.00 |
| Br8 | 1 | 0.283 0.479 0.773 | 7 | 7.592 | -0.592 | 35.70 | 2.04 | +0.01 |
| Br9 | 1 | 0.386 0.854 0.565 | 7 | 7.593 | -0.593 | 35.69 | 2.04 | +0.01 |
| Br10 | 1 | 0.228 0.106 0.242 | 7 | 7.632 | -0.632 | 35.59 | 2.04 | +0.12 |
| Br11 | 1 | 0.441 0.227 0.099 | 7 | 7.546 | -0.546 | 36.16 | 2.05 | +0.16 |
| Br12 | 1 | 0.809 0.266 0.268 | 7 | 7.590 | -0.590 | 33.50 | 2.00 | +0.14 |
| Br13 | 1 | 0.862 0.068 0.064 | 7 | 7.582 | -0.582 | 33.90 | 2.01 | +0.15 |
| Br14 | 1 | 0.665 0.133 0.704 | 7 | 7.647 | -0.647 | 35.04 | 2.03 | 0.00 |
| Br15 | 1 | 0.047 0.582 0.152 | 7 | 7.595 | -0.595 | 35.66 | 2.04 | 0.00 |
| Br16 | 1 | 0.952 0.420 0.846 | 7 | 7.683 | -0.683 | 35.08 | 2.03 | 0.00 |
| Br17 | 1 | 0.154 0.341 0.211 | 7 | 7.577 | -0.577 | 33.39 | 2.00 | +0.15 |
| Br18 | 1 | 0.849 0.658 0.791 | 7 | 7.581 | -0.581 | 33.49 | 2.00 | +0.15 |
| Br19 | 1 | 0.242 0.718 0.992 | 7 | 7.643 | -0.643 | 35.50 | 2.04 | +0.11 |
| Br20 | 1 | 0.756 0.286 0.009 | 7 | 7.704 | -0.704 | 35.14 | 2.03 | +0.09 |
| Br21 | 1 | 0.670 0.535 0.964 | 7 | 7.649 | -0.649 | 35.02 | 2.03 | 0.00 |
| Br22 | 1 | 0.951 0.812 0.103 | 7 | 7.591 | -0.591 | 35.71 | 2.04 | +0.01 |
| Br23 | 1 | 0.049 0.187 0.896 | 7 | 7.521 | -0.521 | 36.48 | 2.06 | +0.01 |
| Br24 | 1 | 0.898 0.442 0.576 | 7 | 7.626 | -0.626 | 35.61 | 2.04 | +0.13 |
| Br25 | 1 | 0.108 0.560 0.425 | 7 | 7.626 | -0.626 | 35.66 | 2.04 | +0.13 |
| Br26 | 1 | 0.474 0.598 0.604 | 7 | 7.579 | -0.579 | 33.78 | 2.01 | +0.15 |
| Br27 | 1 | 0.530 0.400 0.401 | 7 | 7.582 | -0.582 | 33.38 | 2.00 | +0.15 |
| Br28 | 1 | 0.323 0.466 0.037 | 7 | 7.589 | -0.589 | 35.62 | 2.04 | 0.00 |
| Br29 | 1 | 0.716 0.918 0.487 | 7 | 7.585 | -0.585 | 35.63 | 2.04 | +0.01 |
| Br30 | 1 | 0.621 0.750 0.182 | 7 | 7.591 | -0.591 | 35.74 | 2.04 | +0.01 |
| Br31 | 1 | 0.818 0.674 0.544 | 7 | 7.578 | -0.578 | 33.23 | 1.99 | +0.16 |
| Br32 | 1 | 0.517 0.993 0.126 | 7 | 7.572 | -0.572 | 33.19 | 1.99 | +0.16 |
| Br33 | 1 | 0.909 0.049 0.325 | 7 | 7.626 | -0.626 | 35.63 | 2.04 | +0.12 |
| Br34 | 1 | 0.427 0.617 0.344 | 7 | 7.626 | -0.626 | 35.66 | 2.04 | +0.12 |
| Br35 | 1 | 0.341 0.867 0.297 | 7 | 7.585 | -0.585 | 35.61 | 2.04 | 0.00 |
| Br36 | 1 | 0.619 0.147 0.436 | 7 | 7.600 | -0.600 | 35.63 | 2.04 | +0.01 |
| Br37 | 1 | 0.717 0.519 0.231 | 7 | 7.595 | -0.595 | 35.61 | 2.04 | +0.01 |
| Br38 | 1 | 0.560 0.773 0.910 | 7 | 7.641 | -0.641 | 35.87 | 2.05 | +0.12 |
| Br39 | 1 | 0.776 0.894 0.759 | 7 | 7.632 | -0.632 | 35.90 | 2.05 | +0.12 |
| Br40 | 1 | 0.142 0.933 0.935 | 7 | 7.504 | -0.504 | 34.19 | 2.01 | +0.18 |
| Br41 | 1 | 0.195 0.733 0.730 | 7 | 7.583 | -0.583 | 33.55 | 2.00 | +0.15 |
| Br42 | 1 | 0.995 0.799 0.371 | 7 | 7.583 | -0.583 | 35.46 | 2.04 | 0.00 |

For an error bar the charges were found again in r²SCAN+U with lighter settings: 500 eV, a 1×1×1 mesh, a grid of 144×192×200 points and no rVV10.

```
* Integrated atomic properties
# Integrable properties 1 to 4
# Id   cp   ncp   Name  Z   mult     Volume            Pop             Lap          electrons
  1    1    1      Li   3   --   2.54694870E+01  2.09780287E+00  7.85879831E-01  2.09768160E+00
  2    2    2      Li   3   --   2.55367887E+01  2.09553143E+00  4.28975159E-01  2.09604094E+00
  3    3    3      Li   3   --   2.68908659E+01  2.08900618E+00  9.71914220E-01  2.08877988E+00
  4    4    4      Li   3   --   2.58304649E+01  2.09409511E+00  9.72163094E-01  2.09429709E+00
  5    5    5      Li   3   --   2.55643427E+01  2.09496262E+00  8.88886454E-02  2.09561041E+00
  6    6    6      Li   3   --   2.54196244E+01  2.09684288E+00 -2.32980417E-01  2.09734753E+00
  7    7    7      Li   3   --   2.58957385E+01  2.09465613E+00 -1.73676210E-01  2.09402486E+00
  8    8    8      Li   3   --   2.57548609E+01  2.09379846E+00 -5.75923636E-01  2.09443921E+00
  9    9    9      Li   3   --   2.54207080E+01  2.09628166E+00  4.46526907E-02  2.09666388E+00
  10   10   10     Li   3   --   2.53279518E+01  2.09878744E+00 -3.05491866E-02  2.09718775E+00
  11   11   11     Li   3   --   2.59920335E+01  2.09319390E+00  2.99696058E-01  2.09363661E+00
  12   12   12     Li   3   --   2.59966704E+01  2.09458221E+00 -7.09728605E-01  2.09368011E+00
  13   13   13     Fe   26  --   6.95144456E+01  2.34352711E+01  5.25193065E-01  1.45003716E+01
  14   14   14     Fe   26  --   7.01724941E+01  2.37107436E+01  3.53440372E+00  1.45049104E+01
  15   15   15     Fe   26  --   6.93906667E+01  2.62083360E+01  7.74742266E-01  1.44949870E+01
  16   16   16     Fe   26  --   6.95858715E+01  2.45514317E+01  1.16353516E+00  1.44998025E+01
  17   17   17     Fe   26  --   6.91427803E+01  2.47035144E+01 -2.33957172E-02  1.44942395E+01
  18   18   18     Fe   26  --   7.04102211E+01  2.45939405E+01  3.14089513E+00  1.45133823E+01
  19   19   19     Br   35  --   2.41599573E+02  3.41289318E+01  2.56091973E-01  7.61325425E+00
  20   20   20     Br   35  --   2.39471753E+02  3.45366833E+01  1.71162597E-01  7.58883539E+00
  21   21   21     Br   35  --   2.29290043E+02  3.42965768E+01  7.65501505E-01  7.50473087E+00
  22   22   22     Br   35  --   2.26296305E+02  3.44842200E+01  6.44408060E-01  7.58758468E+00
  23   23   23     Br   35  --   2.37237190E+02  3.49289299E+01 -4.42079761E-01  7.70580697E+00
  24   24   24     Br   35  --   2.42996331E+02  3.52543366E+01  2.96302467E+00  7.54484928E+00
  25   25   25     Br   35  --   2.40553653E+02  3.41341788E+01 -5.66321593E-01  7.58866357E+00
  26   26   26     Br   35  --   2.40759955E+02  3.43693144E+01 -3.24294023E+00  7.59128888E+00
  27   27   27     Br   35  --   2.40715370E+02  3.48746029E+01  5.08131936E-01  7.59159356E+00
  28   28   28     Br   35  --   2.40090697E+02  3.41841453E+01 -1.06554599E+00  7.63219091E+00
  29   29   29     Br   35  --   2.43954733E+02  3.41997889E+01  7.30414251E-01  7.54571766E+00
  30   30   30     Br   35  --   2.26186564E+02  3.41065821E+01  8.01611890E-01  7.59393125E+00
  31   31   31     Br   35  --   2.28866750E+02  3.91779134E+01 -3.63549193E+00  7.58533224E+00
  32   32   32     Br   35  --   2.36342166E+02  3.45089254E+01 -2.64996734E-01  7.64605456E+00
  33   33   33     Br   35  --   2.40489089E+02  3.41692304E+01  6.31893684E-01  7.59210770E+00
  34   34   34     Br   35  --   2.36444130E+02  3.43820820E+01  2.62465170E+00  7.68012706E+00
  35   35   35     Br   35  --   2.25447787E+02  3.45672805E+01  3.02251097E+00  7.58012703E+00
  36   36   36     Br   35  --   2.26025053E+02  3.47738860E+01  2.47261435E+00  7.58371377E+00
  37   37   37     Br   35  --   2.39626771E+02  3.45229241E+01 -2.46478758E-01  7.64509207E+00
  38   38   38     Br   35  --   2.37137317E+02  4.15257949E+01 -1.50713130E+01  7.70578353E+00
  39   39   39     Br   35  --   2.36163354E+02  3.44135429E+01  5.16276455E+00  7.64870101E+00
  40   40   40     Br   35  --   2.40823922E+02  3.60172293E+01 -1.45409944E+00  7.59016766E+00
  41   41   41     Br   35  --   2.46167519E+02  3.73066475E+01 -2.33260632E+00  7.52005129E+00
  42   42   42     Br   35  --   2.40250596E+02  3.46908343E+01 -2.61441241E+00  7.62618227E+00
  43   43   43     Br   35  --   2.40623184E+02  3.41117026E+01 -1.64352827E+00  7.62634320E+00
  44   44   44     Br   35  --   2.28089488E+02  3.49811761E+01  9.21119982E-01  7.58253873E+00
  45   45   45     Br   35  --   2.25350628E+02  3.54041293E+01  7.02873177E+00  7.58578810E+00
  46   46   46     Br   35  --   2.40296102E+02  3.40860275E+01 -1.67788323E+00  7.58808368E+00
  47   47   47     Br   35  --   2.40235669E+02  3.47102654E+01  9.33952898E-01  7.58286036E+00
  48   48   48     Br   35  --   2.41022441E+02  3.42255956E+01  7.20261040E-01  7.58823919E+00
  49   49   49     Br   35  --   2.24308726E+02  3.43444426E+01  1.34204188E+00  7.58126241E+00
  50   50   50     Br   35  --   2.24084414E+02  3.40585430E+01 -3.47513780E-01  7.57496859E+00
  51   51   51     Br   35  --   2.40453658E+02  3.44815798E+01 -1.18912869E-01  7.62748435E+00
  52   52   52     Br   35  --   2.40634188E+02  3.41047493E+01  1.80002507E+00  7.62717664E+00
  53   53   53     Br   35  --   2.40234561E+02  3.45427016E+01 -1.60396760E+00  7.58458420E+00
  54   54   54     Br   35  --   2.40286167E+02  4.35387467E+01 -2.81165263E+00  7.59865981E+00
  55   55   55     Br   35  --   2.40112680E+02  3.41347176E+01 -1.21900970E+00  7.59334321E+00
  56   56   56     Br   35  --   2.42054015E+02  3.41452975E+01 -1.37791028E+00  7.64114496E+00
  57   57   57     Br   35  --   2.42184827E+02  3.50294760E+01 -3.81921889E+00  7.63256183E+00
  58   58   58     Br   35  --   2.30883732E+02  3.46753845E+01  3.14948056E-01  7.50794328E+00
  59   59   59     Br   35  --   2.26501870E+02  3.75361277E+01 -2.51182632E+00  7.58649763E+00
  60   60   60     Br   35  --   2.39173111E+02  3.47346101E+01 -1.64487205E+00  7.58215297E+00
  61   61   61     Sn   50  --   9.86090930E+01  4.70541303E+01  1.92219351E+00  1.22244006E+01
  62   62   62     Sn   50  --   9.88677500E+01  4.66424957E+01  1.39697315E+00  1.22204092E+01
  63   63   63     Sn   50  --   9.86077222E+01  4.67998285E+01  1.59286705E+00  1.22245871E+01
------------------------------------------------------------------------------------------------
  Sum                            1.09528667E+04  1.78923909E+03 -1.32436284E-11  4.68000000E+02
```

critic2 took 21.3 s, reading the grids included, with 16 threads (AMD EPYC).

Then they were found with those settings in the hybrid HSE06, with no U.

```
       N       E                     dE             d eps       ncg     rms          rms(c)
DAV:   1    -0.295197901714E+03   -0.29520E+03   -0.77425E+00  1530   0.166E+01    0.245E+00
DAV:   2    -0.295263626591E+03   -0.65725E-01   -0.64076E-01  2130   0.586E+00    0.187E+00
DAV:   3    -0.295256183082E+03    0.74435E-02   -0.35288E-02  1950   0.200E+00    0.133E+00
DAV:   4    -0.295249689915E+03    0.64932E-02   -0.94060E-03  1500   0.554E-01    0.954E-01
DAV:   5    -0.295247507056E+03    0.21829E-02   -0.95346E-03  1140   0.596E-01    0.697E-01
DAV:   6    -0.295247941242E+03   -0.43419E-03   -0.94564E-03  1170   0.451E-01    0.498E-01
DAV:   7    -0.295248164203E+03   -0.22296E-03   -0.10396E-03   720   0.486E-01    0.369E-01
DAV:   8    -0.295248432520E+03   -0.26832E-03   -0.21519E-03   840   0.327E-01    0.269E-01
DAV:   9    -0.295248646320E+03   -0.21380E-03   -0.92833E-04   720   0.364E-01    0.199E-01
DAV:  10    -0.295248857925E+03   -0.21160E-03   -0.13607E-03   780   0.295E-01    0.147E-01
DAV:  11    -0.295248985929E+03   -0.12800E-03   -0.64208E-04   720   0.328E-01    0.109E-01
DAV:  12    -0.295249094060E+03   -0.10813E-03   -0.61039E-04   720   0.256E-01    0.803E-02
DAV:  13    -0.295249178172E+03   -0.84112E-04   -0.51387E-04   720   0.284E-01    0.594E-02
DAV:  14    -0.295249243512E+03   -0.65340E-04   -0.42693E-04   720   0.232E-01
   1 F= -.29524924E+03 E0= -.29524924E+03  d E =-.792898E-13  mag=    30.0000
```

```
* Integrated atomic properties
# Integrable properties 1 to 4
# Id   cp   ncp   Name  Z   mult     Volume            Pop             Lap          electrons
  1    1    1      Li   3   --   2.58259586E+01  2.10490613E+00  8.29997092E-01  2.10472810E+00
  2    2    2      Li   3   --   2.59119641E+01  2.10292855E+00  4.00859656E-01  2.10331574E+00
  3    3    3      Li   3   --   2.73404520E+01  2.09670245E+00  9.83966079E-01  2.09642620E+00
  4    4    4      Li   3   --   2.62325169E+01  2.10169731E+00  8.18615340E-01  2.10177242E+00
  5    5    5      Li   3   --   2.59534222E+01  2.10259957E+00 -4.61949850E-02  2.10312246E+00
  6    6    6      Li   3   --   2.57833589E+01  2.10412279E+00  3.47008980E-03  2.10455432E+00
  7    7    7      Li   3   --   2.62961770E+01  2.10219779E+00 -1.99416322E-01  2.10144441E+00
  8    8    8      Li   3   --   2.61523006E+01  2.10140746E+00 -5.03221259E-01  2.10198172E+00
  9    9    9      Li   3   --   2.57865313E+01  2.10362594E+00  4.92352605E-02  2.10391762E+00
  10   10   10     Li   3   --   2.56906172E+01  2.10602461E+00 -3.50964988E-02  2.10438374E+00
  11   11   11     Li   3   --   2.64009051E+01  2.10083238E+00  4.29347750E-02  2.10113417E+00
  12   12   12     Li   3   --   2.64000949E+01  2.10208277E+00 -7.12964399E-01  2.10106973E+00
  13   13   13     Fe   26  --   7.01568888E+01  2.34408448E+01  5.97317304E-01  1.45055167E+01
  14   14   14     Fe   26  --   7.08417234E+01  2.37173850E+01  3.49864820E+00  1.45114178E+01
  15   15   15     Fe   26  --   7.00191642E+01  2.62130135E+01  8.04564538E-01  1.44993653E+01
  16   16   16     Fe   26  --   7.02290721E+01  2.45568619E+01  1.18855088E+00  1.45050539E+01
  17   17   17     Fe   26  --   6.97852178E+01  2.47098383E+01  9.13497372E-02  1.44997858E+01
  18   18   18     Fe   26  --   7.10932778E+01  2.46016259E+01  2.95649267E+00  1.45205023E+01
  19   19   19     Br   35  --   2.41539322E+02  3.41291834E+01  1.79541295E-01  7.61387938E+00
  20   20   20     Br   35  --   2.39381502E+02  3.45363722E+01 -1.26792477E-01  7.58843451E+00
  21   21   21     Br   35  --   2.29080395E+02  3.42947208E+01  7.37280304E-01  7.50290932E+00
  22   22   22     Br   35  --   2.26043975E+02  3.44822727E+01  6.18578676E-01  7.58520130E+00
  23   23   23     Br   35  --   2.36940009E+02  3.49247282E+01 -7.25227366E-01  7.70208726E+00
  24   24   24     Br   35  --   2.42737230E+02  3.52499039E+01  2.78169328E+00  7.54053092E+00
  25   25   25     Br   35  --   2.40499769E+02  3.41349013E+01 -3.95166227E-01  7.58960969E+00
  26   26   26     Br   35  --   2.40696821E+02  3.43690394E+01 -3.15122003E+00  7.59157684E+00
  27   27   27     Br   35  --   2.40621371E+02  3.48747461E+01  5.11068381E-01  7.59146696E+00
  28   28   28     Br   35  --   2.39787919E+02  3.41793319E+01 -9.56483034E-01  7.62729114E+00
  29   29   29     Br   35  --   2.43662677E+02  3.41941234E+01  6.37632136E-01  7.54007097E+00
  30   30   30     Br   35  --   2.25913627E+02  3.41043320E+01  5.38303950E-01  7.59116960E+00
  31   31   31     Br   35  --   2.28582367E+02  3.91754209E+01 -3.27192547E+00  7.58231343E+00
  32   32   32     Br   35  --   2.36198495E+02  3.45088272E+01 -1.49421237E-01  7.64603236E+00
  33   33   33     Br   35  --   2.40401283E+02  3.41687833E+01  5.44208654E-01  7.59188351E+00
  34   34   34     Br   35  --   2.36344530E+02  3.43818044E+01  2.66185049E+00  7.68054280E+00
  35   35   35     Br   35  --   2.25192416E+02  3.45652631E+01  3.05168703E+00  7.57767441E+00
  36   36   36     Br   35  --   2.25756701E+02  3.47707829E+01  2.51632037E+00  7.58064262E+00
  37   37   37     Br   35  --   2.39361477E+02  3.45188115E+01 -4.40446485E-01  7.64154665E+00
  38   38   38     Br   35  --   2.36856554E+02  4.15222232E+01 -1.45588309E+01  7.70248104E+00
  39   39   39     Br   35  --   2.36029550E+02  3.44132536E+01  4.85377412E+00  7.64889561E+00
  40   40   40     Br   35  --   2.40737006E+02  3.60171638E+01 -1.21944262E+00  7.59021303E+00
  41   41   41     Br   35  --   2.46127251E+02  3.73068114E+01 -2.46834011E+00  7.52039259E+00
  42   42   42     Br   35  --   2.39942210E+02  3.46852206E+01 -2.50065003E+00  7.62087114E+00
  43   43   43     Br   35  --   2.40320160E+02  3.41066324E+01 -1.59290632E+00  7.62118953E+00
  44   44   44     Br   35  --   2.27809930E+02  3.49787690E+01  8.91626602E-01  7.57978748E+00
  45   45   45     Br   35  --   2.25084127E+02  3.54020326E+01  6.90231296E+00  7.58330769E+00
  46   46   46     Br   35  --   2.40241924E+02  3.40866142E+01 -1.68533831E+00  7.58906423E+00
  47   47   47     Br   35  --   2.40150516E+02  3.47101966E+01  8.15411957E-01  7.58263520E+00
  48   48   48     Br   35  --   2.40946404E+02  3.42254539E+01  5.99214244E-01  7.58825121E+00
  49   49   49     Br   35  --   2.24055492E+02  3.43421589E+01  1.54256369E+00  7.57878015E+00
  50   50   50     Br   35  --   2.23844510E+02  3.40566138E+01 -2.77666310E-01  7.57284415E+00
  51   51   51     Br   35  --   2.40159579E+02  3.44771572E+01 -4.48979479E-01  7.62301688E+00
  52   52   52     Br   35  --   2.40342271E+02  3.41004186E+01  1.69223283E+00  7.62277920E+00
  53   53   53     Br   35  --   2.40139169E+02  3.45429937E+01 -1.59459629E+00  7.58457675E+00
  54   54   54     Br   35  --   2.40202312E+02  4.35387442E+01 -2.48514649E+00  7.59850534E+00
  55   55   55     Br   35  --   2.40032366E+02  3.41346887E+01 -1.44783439E+00  7.59339250E+00
  56   56   56     Br   35  --   2.41779287E+02  3.41405602E+01 -1.34941194E+00  7.63691469E+00
  57   57   57     Br   35  --   2.41918266E+02  3.50250864E+01 -3.78597840E+00  7.62844830E+00
  58   58   58     Br   35  --   2.30665674E+02  3.46734834E+01  4.74072636E-01  7.50614804E+00
  59   59   59     Br   35  --   2.26241514E+02  3.75337854E+01 -2.23095300E+00  7.58402950E+00
  60   60   60     Br   35  --   2.39090159E+02  3.47351474E+01 -1.58757212E+00  7.58247004E+00
  61   61   61     Sn   50  --   9.84132238E+01  4.70392146E+01  2.10835981E+00  1.22098904E+01
  62   62   62     Sn   50  --   9.86864153E+01  4.66281883E+01  1.44041362E+00  1.22067935E+01
  63   63   63     Sn   50  --   9.84092637E+01  4.67846572E+01  1.58307384E+00  1.22099662E+01
------------------------------------------------------------------------------------------------
  Sum                            1.09528667E+04  1.78923932E+03 -1.86672899E-12  4.68000000E+02
```

The error bar is the root of the sum of the squares of the two changes in each element's mean. It covers the settings and the choice between these two functionals, and not the choice of how to divide space.

| Element | First run (e) | Lighter settings (e) | HSE06 (e) | ± |
| --- | --- | --- | --- | --- |
| Li | +0.906 | +0.905 | +0.898 | 0.007 |
| Fe | +1.492 | +1.499 | +1.493 | 0.009 |
| Sn | +1.780 | +1.777 | +1.791 | 0.015 |
| Br | -0.599 | -0.600 | -0.598 | 0.002 |

Hirshfeld's rule divides space otherwise. It shares the density at each point among the atoms in proportion to their free, neutral densities, and usually gives smaller charges. Here it was applied to the smooth valence density of the first run.

```
* Integrated atomic properties
# Integrable properties 1 to 4
# Id   cp   ncp   Name  Z   mult     Volume            Pop             Lap          electrons
  1    1    1      Li   3   --   1.00851138E+02  2.94995039E+00  1.79163500E+00  2.92046685E+00
  2    2    2      Li   3   --   1.02683089E+02  2.94910554E+00  1.82634335E+00  2.92001590E+00
  3    3    3      Li   3   --   1.09805621E+02  2.91699227E+00  1.79284787E+00  2.89025927E+00
  4    4    4      Li   3   --   1.04064909E+02  2.94699261E+00  1.84422104E+00  2.91878737E+00
  5    5    5      Li   3   --   1.02917562E+02  2.94874283E+00  1.81575322E+00  2.91984460E+00
  6    6    6      Li   3   --   9.85932064E+01  2.94820359E+00  1.78819123E+00  2.91734845E+00
  7    7    7      Li   3   --   1.04446241E+02  2.94643909E+00  1.83017578E+00  2.91834719E+00
  8    8    8      Li   3   --   1.03353376E+02  2.94731368E+00  1.84364631E+00  2.91903399E+00
  9    9    9      Li   3   --   1.04323151E+02  2.95305532E+00  1.84557812E+00  2.92325718E+00
  10   10   10     Li   3   --   1.01935570E+02  2.95057282E+00  1.80977017E+00  2.92035550E+00
  11   11   11     Li   3   --   1.05699392E+02  2.94698723E+00  1.83608391E+00  2.91910119E+00
  12   12   12     Li   3   --   1.05537240E+02  2.94686127E+00  1.85813901E+00  2.91921712E+00
  13   13   13     Fe   26  --   1.33016306E+02  2.48969036E+01  1.55180902E+00  1.56416449E+01
  14   14   14     Fe   26  --   1.34939583E+02  2.49432516E+01  1.57987302E+00  1.56432053E+01
  15   15   15     Fe   26  --   1.32350371E+02  2.51920563E+01  1.57188105E+00  1.56362084E+01
  16   16   16     Fe   26  --   1.32937404E+02  2.63480100E+01  1.53847658E+00  1.56407569E+01
  17   17   17     Fe   26  --   1.33137405E+02  2.52482300E+01  1.59704054E+00  1.56443540E+01
  18   18   18     Fe   26  --   1.35432829E+02  2.52045263E+01  1.55735287E+00  1.56487929E+01
  19   19   19     Br   35  --   2.01845220E+02  3.41810525E+01 -9.43756298E-01  7.11292516E+00
  20   20   20     Br   35  --   2.00998490E+02  3.48819050E+01 -9.39389323E-01  7.09161794E+00
  21   21   21     Br   35  --   2.03682458E+02  3.44711447E+01 -6.23751354E-01  7.09398693E+00
  22   22   22     Br   35  --   1.93671506E+02  3.42966184E+01 -8.33912363E-01  7.09568208E+00
  23   23   23     Br   35  --   1.91080413E+02  4.00331133E+01 -1.13478769E+00  7.13018380E+00
  24   24   24     Br   35  --   2.10823441E+02  3.38178083E+01 -6.45671069E-01  7.13646785E+00
  25   25   25     Br   35  --   2.02072314E+02  3.38497466E+01 -9.22074032E-01  7.09820790E+00
  26   26   26     Br   35  --   2.02206122E+02  3.42817709E+01 -9.35798806E-01  7.09710145E+00
  27   27   27     Br   35  --   2.02956002E+02  3.38315426E+01 -9.15310442E-01  7.09940080E+00
  28   28   28     Br   35  --   2.01859897E+02  3.50001483E+01 -8.68898405E-01  7.13451653E+00
  29   29   29     Br   35  --   2.11693316E+02  3.38813779E+01 -6.44774124E-01  7.13678225E+00
  30   30   30     Br   35  --   1.93169185E+02  3.40122125E+01 -8.37712635E-01  7.10028893E+00
  31   31   31     Br   35  --   1.96082948E+02  3.49303479E+01 -8.25876066E-01  7.09942299E+00
  32   32   32     Br   35  --   1.92232127E+02  3.67284645E+01 -1.12435671E+00  7.09051226E+00
  33   33   33     Br   35  --   2.01080658E+02  3.38274555E+01 -9.41389908E-01  7.09304620E+00
  34   34   34     Br   35  --   1.90488131E+02  3.40670244E+01 -1.13688532E+00  7.10544721E+00
  35   35   35     Br   35  --   1.93466686E+02  3.47808339E+01 -8.29179925E-01  7.09038663E+00
  36   36   36     Br   35  --   1.93514345E+02  3.77047245E+01 -8.51517692E-01  7.09614683E+00
  37   37   37     Br   35  --   2.00216881E+02  3.39916138E+01 -8.82473870E-01  7.14194930E+00
  38   38   38     Br   35  --   1.91295067E+02  3.42490276E+01 -1.07606579E+00  7.13161335E+00
  39   39   39     Br   35  --   1.91505480E+02  3.38084422E+01 -1.10715909E+00  7.09182886E+00
  40   40   40     Br   35  --   2.02715798E+02  3.66243857E+01 -9.41642465E-01  7.09651034E+00
  41   41   41     Br   35  --   2.14163211E+02  3.98296681E+01 -7.66531794E-01  7.11041478E+00
  42   42   42     Br   35  --   2.01502685E+02  3.48734989E+01 -8.70844247E-01  7.12767278E+00
  43   43   43     Br   35  --   2.01909660E+02  3.42941889E+01 -8.63581909E-01  7.12995599E+00
  44   44   44     Br   35  --   1.94948771E+02  3.38775473E+01 -8.27559531E-01  7.09162199E+00
  45   45   45     Br   35  --   1.92778148E+02  3.55099781E+01 -8.42464812E-01  7.09433882E+00
  46   46   46     Br   35  --   2.01725358E+02  3.51664400E+01 -9.33013722E-01  7.09681683E+00
  47   47   47     Br   35  --   2.01949919E+02  3.58331316E+01 -9.34113629E-01  7.09306423E+00
  48   48   48     Br   35  --   2.02295540E+02  3.53613765E+01 -9.37002661E-01  7.09562987E+00
  49   49   49     Br   35  --   1.92511224E+02  3.38552544E+01 -8.25393473E-01  7.09095970E+00
  50   50   50     Br   35  --   1.92594704E+02  4.10533733E+01 -8.66616653E-01  7.08569411E+00
  51   51   51     Br   35  --   2.01199032E+02  3.60727089E+01 -8.86877409E-01  7.12943937E+00
  52   52   52     Br   35  --   2.01292247E+02  3.45309156E+01 -8.73311237E-01  7.12936240E+00
  53   53   53     Br   35  --   2.01947906E+02  3.41477545E+01 -9.23367273E-01  7.09427204E+00
  54   54   54     Br   35  --   2.01734700E+02  3.38576104E+01 -9.32044497E-01  7.09963253E+00
  55   55   55     Br   35  --   2.01879098E+02  3.38812299E+01 -9.27092464E-01  7.09810058E+00
  56   56   56     Br   35  --   2.02756471E+02  3.38755558E+01 -8.72671617E-01  7.14193306E+00
  57   57   57     Br   35  --   2.03533509E+02  3.39827665E+01 -8.55396842E-01  7.13595448E+00
  58   58   58     Br   35  --   2.05100538E+02  3.38654744E+01 -6.15221677E-01  7.09716123E+00
  59   59   59     Br   35  --   1.93886366E+02  3.84136306E+01 -8.53231365E-01  7.09409341E+00
  60   60   60     Br   35  --   2.01354547E+02  3.72370244E+01 -9.38934029E-01  7.09427363E+00
  61   61   61     Sn   50  --   1.75122713E+02  4.81629120E+01  1.99607874E+00  1.35482595E+01
  62   62   62     Sn   50  --   1.77001238E+02  4.79781857E+01  2.03026738E+00  1.35476919E+01
  63   63   63     Sn   50  --   1.74998197E+02  4.80281205E+01  2.00249000E+00  1.35486340E+01
------------------------------------------------------------------------------------------------
  Sum                            1.09528667E+04  1.80812330E+03  8.12834244E-10  4.68000000E+02
```

critic2 took 53.2 s, reading the grids included, with 16 threads (Intel(R) Xeon(R) Processor).

| Element | Valence | Mean N | Hirshfeld charge (e) | Bader charge (e) |
| --- | --- | --- | --- | --- |
| Li | 3 | 2.917 | +0.083 | +0.906 |
| Fe | 16 | 15.642 | +0.357 | +1.492 |
| Sn | 14 | 13.548 | +0.452 | +1.780 |
| Br | 7 | 7.107 | -0.107 | -0.599 |

The nominal charges are oxidation states that were assumed with the composition, and not calculated, so they need not be this structure's. Against them the mean Bader charges are Li +0.91 for +1 (91%), Fe +1.49 for +3 (50%), Sn +1.78 for +4 (44%) and Br -0.60 for -1 (60%).

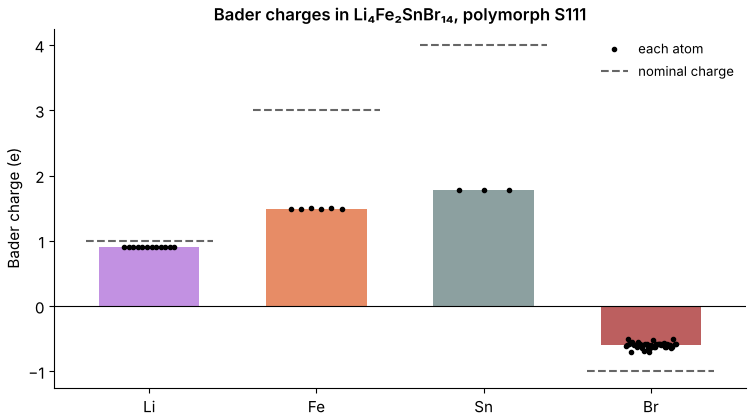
The Bader charge of each atom (dots) and each element's mean (bars), with the assumed nominal charges (dashed).

Neighbours are pairs with no third atom in the sphere that they span, and within 1.2 times either atom's nearest distance, with each distance scaled by the two covalent radii. A contact with under a fifth of the density of the densest one between the same elements is left out, as is one whose line dips twice. Along each pair's straight line the density of all electrons was interpolated, and its least value found. That lies close to the bond critical point of an unbent bond. It is low where closed shells touch, and higher where electrons are shared. Its place divides the distance into two radii.

| Pair | Distance (Å) | In the cell | Least density (e/Å³) | First radius (Å) | Second radius (Å) |
| --- | --- | --- | --- | --- | --- |
| Sn2–Br23 | 2.561 | 1 | 0.477 | 1.20 | 1.36 |
| Sn3–Br42 | 2.603 | 1 | 0.440 | 1.20 | 1.41 |
| Sn1–Br35 | 2.606 | 1 | 0.437 | 1.20 | 1.41 |
| Sn1–Br29 | 2.614 | 1 | 0.431 | 1.20 | 1.41 |
| Sn1–Br2 | 2.617 | 1 | 0.428 | 1.20 | 1.41 |
| Sn2–Br28 | 2.617 | 1 | 0.428 | 1.20 | 1.41 |
| Sn2–Br7 | 2.618 | 1 | 0.427 | 1.20 | 1.41 |
| Sn3–Br30 | 2.619 | 1 | 0.426 | 1.20 | 1.41 |
| Sn3–Br15 | 2.620 | 1 | 0.425 | 1.21 | 1.41 |
| Sn3–Br22 | 2.621 | 1 | 0.425 | 1.21 | 1.42 |
| Sn1–Br9 | 2.622 | 1 | 0.424 | 1.21 | 1.42 |
| Sn3–Br37 | 2.622 | 1 | 0.424 | 1.21 | 1.42 |
| Sn1–Br36 | 2.627 | 1 | 0.419 | 1.21 | 1.42 |
| Sn2–Br1 | 2.627 | 1 | 0.414 | 1.21 | 1.42 |
| Sn2–Br8 | 2.630 | 1 | 0.418 | 1.21 | 1.42 |
| Sn1–Br14 | 2.667 | 1 | 0.385 | 1.23 | 1.44 |
| Sn3–Br21 | 2.667 | 1 | 0.385 | 1.23 | 1.44 |
| Sn2–Br16 | 2.711 | 1 | 0.352 | 1.25 | 1.46 |
| Fe6–Br6 | 2.380 | 1 | 0.520 | 1.07 | 1.31 |
| Fe2–Br11 | 2.382 | 1 | 0.519 | 1.07 | 1.31 |
| Fe4–Br25 | 2.450 | 1 | 0.455 | 1.10 | 1.35 |
| Fe3–Br24 | 2.451 | 1 | 0.455 | 1.10 | 1.35 |
| Fe1–Br33 | 2.452 | 1 | 0.454 | 1.10 | 1.35 |
| Fe4–Br34 | 2.453 | 1 | 0.453 | 1.10 | 1.35 |
| Fe6–Br39 | 2.453 | 1 | 0.452 | 1.10 | 1.35 |
| Fe1–Br10 | 2.457 | 1 | 0.449 | 1.11 | 1.35 |
| Fe5–Br38 | 2.474 | 1 | 0.435 | 1.09 | 1.39 |
| Fe5–Br19 | 2.482 | 1 | 0.428 | 1.09 | 1.39 |
| Fe2–Br3 | 2.497 | 1 | 0.413 | 1.10 | 1.40 |
| Fe6–Br40 | 2.501 | 1 | 0.409 | 1.10 | 1.40 |
| Fe3–Br18 | 2.511 | 1 | 0.404 | 1.10 | 1.41 |
| Fe1–Br13 | 2.534 | 1 | 0.386 | 1.11 | 1.42 |
| Fe2–Br20 | 2.543 | 1 | 0.371 | 1.12 | 1.42 |
| Fe3–Br5 | 2.548 | 1 | 0.370 | 1.12 | 1.43 |
| Fe4–Br17 | 2.562 | 1 | 0.364 | 1.13 | 1.43 |
| Fe5–Br41 | 2.566 | 1 | 0.359 | 1.13 | 1.44 |
| Fe4–Br26 | 2.576 | 1 | 0.353 | 1.13 | 1.44 |
| Fe3–Br27 | 2.583 | 1 | 0.350 | 1.14 | 1.45 |
| Fe5–Br32 | 2.589 | 1 | 0.343 | 1.14 | 1.45 |
| Fe3–Br31 | 2.591 | 1 | 0.345 | 1.14 | 1.45 |
| Fe1–Br4 | 2.593 | 1 | 0.341 | 1.14 | 1.45 |
| Fe5–Br40 | 2.612 | 1 | 0.329 | 1.15 | 1.46 |
| Fe2–Br12 | 2.613 | 1 | 0.327 | 1.15 | 1.46 |
| Fe5–Br3 | 2.615 | 1 | 0.327 | 1.15 | 1.46 |
| Fe2–Br32 | 2.617 | 1 | 0.324 | 1.15 | 1.47 |
| Fe6–Br31 | 2.639 | 1 | 0.308 | 1.16 | 1.48 |
| Fe1–Br12 | 2.650 | 1 | 0.305 | 1.17 | 1.48 |
| Fe4–Br4 | 2.659 | 1 | 0.299 | 1.17 | 1.49 |
| Fe6–Br41 | 2.671 | 1 | 0.289 | 1.18 | 1.50 |
| Fe3–Br26 | 2.676 | 1 | 0.289 | 1.18 | 1.50 |
| Fe4–Br27 | 2.677 | 1 | 0.288 | 1.18 | 1.50 |
| Fe1–Br17 | 2.685 | 1 | 0.283 | 1.18 | 1.50 |
| Fe2–Br13 | 2.762 | 1 | 0.241 | 1.22 | 1.55 |
| Fe6–Br18 | 2.792 | 1 | 0.225 | 1.23 | 1.56 |
| Li1–Br11 | 2.570 | 1 | 0.099 | 0.82 | 1.75 |
| Li6–Br24 | 2.599 | 1 | 0.093 | 0.83 | 1.77 |
| Li10–Br19 | 2.610 | 1 | 0.091 | 0.84 | 1.77 |
| Li9–Br6 | 2.615 | 1 | 0.089 | 0.84 | 1.78 |
| Li9–Br23 | 2.629 | 1 | 0.087 | 0.84 | 1.79 |
| Li6–Br36 | 2.630 | 1 | 0.086 | 0.84 | 1.79 |
| Li1–Br37 | 2.650 | 1 | 0.082 | 0.85 | 1.80 |
| Li10–Br38 | 2.650 | 1 | 0.083 | 0.85 | 1.80 |
| Li2–Br10 | 2.651 | 1 | 0.082 | 0.85 | 1.80 |
| Li9–Br39 | 2.658 | 1 | 0.081 | 0.85 | 1.81 |
| Li2–Br33 | 2.662 | 1 | 0.080 | 0.85 | 1.81 |
| Li5–Br25 | 2.662 | 1 | 0.080 | 0.85 | 1.81 |
| Li5–Br34 | 2.666 | 1 | 0.080 | 0.85 | 1.81 |
| Li10–Br30 | 2.670 | 1 | 0.078 | 0.85 | 1.82 |
| Li3–Br1 | 2.673 | 1 | 0.075 | 0.86 | 1.82 |
| Li6–Br7 | 2.674 | 1 | 0.078 | 0.86 | 1.82 |
| Li8–Br18 | 2.674 | 1 | 0.077 | 0.86 | 1.82 |
| Li1–Br28 | 2.675 | 1 | 0.078 | 0.86 | 1.82 |
| Li10–Br8 | 2.676 | 1 | 0.077 | 0.86 | 1.82 |
| Li8–Br41 | 2.679 | 1 | 0.076 | 0.86 | 1.82 |
| Li7–Br12 | 2.682 | 1 | 0.076 | 0.86 | 1.82 |
| Li2–Br22 | 2.683 | 1 | 0.076 | 0.86 | 1.82 |
| Li11–Br9 | 2.687 | 1 | 0.076 | 0.86 | 1.83 |
| Li12–Br38 | 2.688 | 1 | 0.076 | 0.86 | 1.83 |
| Li4–Br10 | 2.689 | 1 | 0.075 | 0.86 | 1.83 |
| Li5–Br9 | 2.690 | 1 | 0.075 | 0.86 | 1.83 |
| Li11–Br31 | 2.690 | 1 | 0.074 | 0.86 | 1.83 |
| Li11–Br39 | 2.691 | 1 | 0.075 | 0.86 | 1.83 |
| Li2–Br2 | 2.692 | 1 | 0.075 | 0.86 | 1.83 |
| Li12–Br22 | 2.692 | 1 | 0.075 | 0.86 | 1.83 |
| Li4–Br4 | 2.694 | 1 | 0.074 | 0.86 | 1.83 |
| Li5–Br15 | 2.694 | 1 | 0.074 | 0.86 | 1.83 |
| Li4–Br36 | 2.695 | 1 | 0.075 | 0.86 | 1.83 |
| Li4–Br27 | 2.697 | 1 | 0.073 | 0.86 | 1.83 |
| Li7–Br17 | 2.697 | 1 | 0.073 | 0.86 | 1.83 |
| Li1–Br1 | 2.698 | 1 | 0.075 | 0.86 | 1.83 |
| Li4–Br2 | 2.698 | 1 | 0.074 | 0.86 | 1.83 |
| Li8–Br19 | 2.698 | 1 | 0.074 | 0.86 | 1.83 |
| Li12–Br32 | 2.699 | 1 | 0.073 | 0.86 | 1.84 |
| Li12–Br13 | 2.703 | 1 | 0.072 | 0.86 | 1.84 |
| Li8–Br8 | 2.704 | 1 | 0.073 | 0.87 | 1.84 |
| Li7–Br37 | 2.705 | 1 | 0.073 | 0.87 | 1.84 |
| Li9–Br29 | 2.705 | 1 | 0.072 | 0.87 | 1.84 |
| Li8–Br16 | 2.706 | 1 | 0.071 | 0.87 | 1.84 |
| Li7–Br15 | 2.707 | 1 | 0.073 | 0.87 | 1.84 |
| Li7–Br25 | 2.716 | 1 | 0.071 | 0.87 | 1.85 |
| Li3–Br21 | 2.724 | 1 | 0.065 | 0.87 | 1.85 |
| Li11–Br26 | 2.725 | 1 | 0.068 | 0.87 | 1.85 |
| Li7–Br20 | 2.726 | 1 | 0.068 | 0.87 | 1.85 |
| Li5–Br35 | 2.728 | 1 | 0.069 | 0.87 | 1.86 |
| Li6–Br16 | 2.728 | 1 | 0.070 | 0.87 | 1.86 |
| Li3–Br16 | 2.729 | 1 | 0.065 | 0.87 | 1.86 |
| Li11–Br29 | 2.729 | 1 | 0.069 | 0.87 | 1.86 |
| Li3–Br5 | 2.730 | 1 | 0.066 | 0.87 | 1.86 |
| Li1–Br20 | 2.733 | 1 | 0.069 | 0.87 | 1.86 |
| Li10–Br28 | 2.737 | 1 | 0.068 | 0.88 | 1.86 |
| Li6–Br5 | 2.739 | 1 | 0.069 | 0.88 | 1.86 |
| Li2–Br42 | 2.740 | 1 | 0.067 | 0.88 | 1.86 |
| Li9–Br7 | 2.741 | 1 | 0.067 | 0.88 | 1.86 |
| Li5–Br42 | 2.742 | 1 | 0.067 | 0.88 | 1.86 |
| Li11–Br34 | 2.742 | 1 | 0.067 | 0.88 | 1.86 |
| Li12–Br33 | 2.742 | 1 | 0.067 | 0.88 | 1.86 |
| Li8–Br24 | 2.743 | 1 | 0.067 | 0.88 | 1.87 |
| Li12–Br30 | 2.743 | 1 | 0.067 | 0.88 | 1.87 |
| Li2–Br35 | 2.746 | 1 | 0.066 | 0.88 | 1.87 |
| Li4–Br5 | 2.746 | 1 | 0.065 | 0.88 | 1.87 |
| Li3–Br20 | 2.747 | 1 | 0.063 | 0.88 | 1.87 |
| Li3–Br14 | 2.759 | 1 | 0.060 | 0.88 | 1.88 |
| Li10–Br21 | 2.771 | 1 | 0.061 | 0.89 | 1.88 |
| Li9–Br14 | 2.794 | 1 | 0.058 | 0.89 | 1.90 |
| Li6–Br14 | 2.817 | 1 | 0.058 | 0.90 | 1.92 |
| Li1–Br21 | 2.879 | 1 | 0.050 | 0.92 | 1.96 |

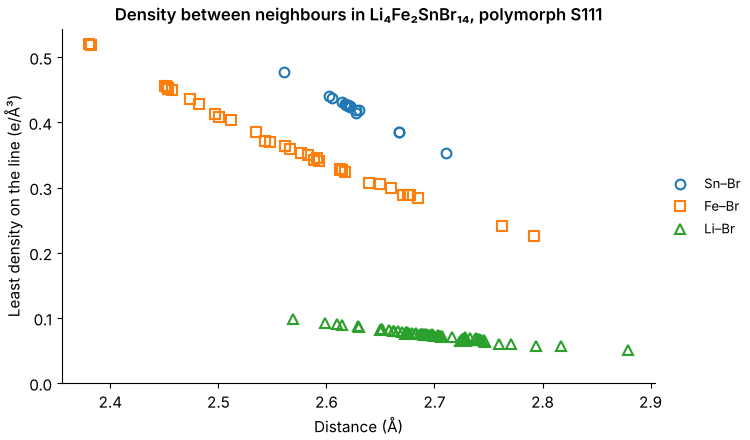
The least electron density on the straight line between each pair of neighbours, against their distance.

This is the density in e/Å³ along the densest contact of each pair of elements, against the share of the way from the first atom to the second.

| Share | Sn–Br, 2.56 Å | Fe–Br, 2.38 Å | Li–Br, 2.57 Å |
| --- | --- | --- | --- |
| 0.15 | 23.8 | 20.2 | 1.62 |
| 0.20 | 11.5 | 9.42 | 0.499 |
| 0.25 | 4.51 | 3.88 | 0.182 |
| 0.30 | 1.81 | 1.67 | 0.104 |
| 0.35 | 0.874 | 0.857 | 0.104 |
| 0.40 | 0.564 | 0.581 | 0.136 |
| 0.45 | 0.48 | 0.52 | 0.193 |
| 0.50 | 0.493 | 0.566 | 0.281 |
| 0.55 | 0.573 | 0.686 | 0.414 |
| 0.60 | 0.722 | 0.875 | 0.614 |
| 0.65 | 0.946 | 1.14 | 0.897 |
| 0.70 | 1.27 | 1.54 | 1.29 |
| 0.75 | 1.93 | 2.48 | 1.99 |
| 0.80 | 4.53 | 6.51 | 4.53 |
| 0.85 | 18.8 | 26 | 18.4 |

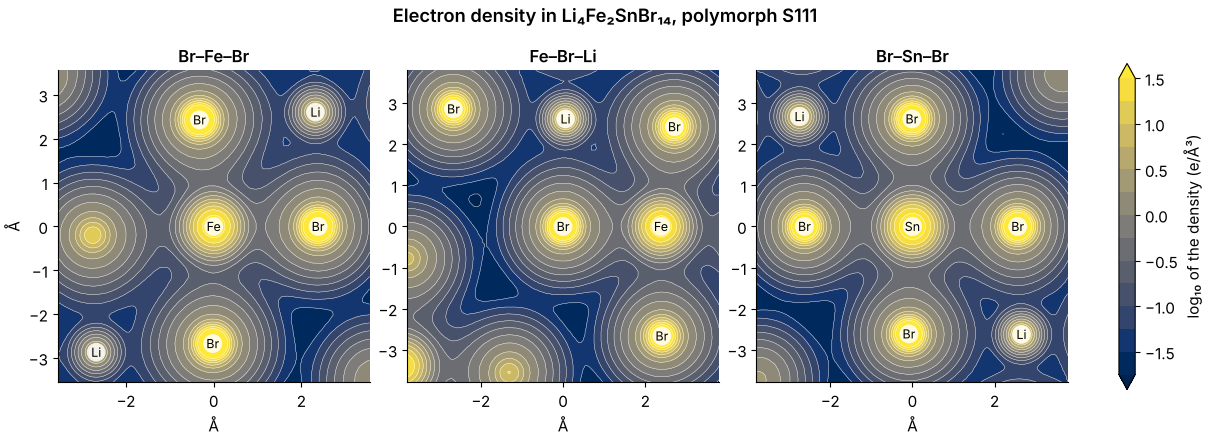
The density of all electrons in planes through Br–Fe–Br, Fe–Br–Li and Br–Sn–Br, with contours a quarter of a decade apart. Atoms within 0.35 Å of a plane are labelled.

The electron localisation function, ELF, is near 1 where electrons pair, 0.5 in a uniform gas, and near 0 between closed shells. It was found from the smooth valence orbitals, as the mean of the two spins', on a grid of 60×84×84 points, so it is only qualitative near a nucleus, and means nothing inside the cores. These are its values along the same lines.

| Share | Sn–Br | Fe–Br | Li–Br |
| --- | --- | --- | --- |
| 0.25 | 0.14 | 0.54 | 0.12 |
| 0.30 | 0.25 | 0.35 | 0.01 |
| 0.35 | 0.30 | 0.22 | 0.06 |
| 0.40 | 0.31 | 0.25 | 0.37 |
| 0.45 | 0.39 | 0.39 | 0.72 |
| 0.50 | 0.58 | 0.59 | 0.83 |
| 0.55 | 0.73 | 0.75 | 0.87 |
| 0.60 | 0.80 | 0.83 | 0.89 |
| 0.65 | 0.82 | 0.84 | 0.89 |
| 0.70 | 0.81 | 0.83 | 0.89 |
| 0.75 | 0.77 | 0.78 | 0.86 |

| Pair | Mean ELF where the density is least |
| --- | --- |
| Sn–Br | 0.40 |
| Fe–Br | 0.35 |
| Li–Br | 0.02 |

Its maxima above 0.6 that lie over 0.45 Å from every nucleus mark bonding pairs, lone pairs, or the closed outer shell of an anion or a cation. One this close to a heavy atom can lie inside its core. In a void with almost no density the function is unreliable. Those over 0.5 Å beyond the nearest atom's covalent radius aren't listed. This is the highest beside each site.

| Nearest site | ELF | Fractional position | Distance (Å) | Next nearest | Its distance (Å) |
| --- | --- | --- | --- | --- | --- |
| Br1 | 0.91 | 0.350 0.179 0.810 | 0.85 | Sn2 | 2.99 |
| Br36 | 0.91 | 0.633 0.107 0.381 | 0.85 | Sn1 | 2.91 |
| Br37 | 0.91 | 0.700 0.548 0.286 | 0.81 | Sn3 | 3.01 |
| Br15 | 0.91 | 0.067 0.583 0.095 | 0.87 | Sn3 | 3.01 |
| Br28 | 0.91 | 0.267 0.464 0.071 | 0.83 | Sn2 | 2.98 |
| Br22 | 0.91 | 0.967 0.774 0.048 | 0.86 | Sn3 | 2.94 |
| Br23 | 0.91 | 0.000 0.214 0.929 | 0.81 | Sn2 | 2.88 |
| Br30 | 0.91 | 0.600 0.750 0.238 | 0.86 | Sn3 | 3.02 |
| Br29 | 0.91 | 0.733 0.917 0.429 | 0.88 | Sn1 | 3.00 |
| Br32 | 0.91 | 0.467 0.012 0.167 | 0.87 | Fe2 | 3.05 |
| Br9 | 0.91 | 0.367 0.893 0.619 | 0.87 | Sn1 | 2.94 |
| Br2 | 0.91 | 0.283 0.083 0.571 | 0.80 | Sn1 | 2.88 |
| Br35 | 0.91 | 0.400 0.869 0.262 | 0.85 | Sn1 | 2.96 |
| Br42 | 0.91 | 0.933 0.798 0.405 | 0.86 | Sn3 | 2.95 |
| Br7 | 0.91 | 0.067 0.202 0.595 | 0.82 | Sn2 | 3.00 |
| Br8 | 0.91 | 0.317 0.452 0.726 | 0.82 | Sn2 | 3.00 |
| Br3 | 0.91 | 0.550 0.988 0.857 | 0.82 | Fe2 | 2.83 |
| Br27 | 0.91 | 0.567 0.405 0.357 | 0.80 | Fe3 | 3.01 |
| Br31 | 0.91 | 0.867 0.655 0.500 | 0.88 | Fe3 | 3.07 |
| Br40 | 0.91 | 0.167 0.000 0.952 | 0.83 | Fe6 | 2.91 |
| Br12 | 0.91 | 0.767 0.262 0.310 | 0.81 | Fe2 | 2.99 |
| Br17 | 0.91 | 0.200 0.321 0.167 | 0.86 | Fe4 | 3.07 |
| Br26 | 0.91 | 0.433 0.583 0.643 | 0.80 | Fe4 | 2.96 |
| Br41 | 0.91 | 0.233 0.750 0.690 | 0.81 | Fe5 | 2.95 |
| Br4 | 0.91 | 0.133 0.345 0.488 | 0.78 | Fe1 | 2.97 |
| Br13 | 0.91 | 0.900 0.083 0.024 | 0.81 | Fe1 | 2.94 |
| Br18 | 0.91 | 0.800 0.679 0.833 | 0.87 | Fe3 | 3.02 |
| Br38 | 0.91 | 0.583 0.774 0.857 | 0.83 | Fe5 | 2.90 |
| Br24 | 0.91 | 0.917 0.440 0.524 | 0.79 | Fe3 | 2.85 |
| Br10 | 0.91 | 0.250 0.107 0.190 | 0.82 | Fe1 | 2.87 |
| Br39 | 0.91 | 0.750 0.893 0.810 | 0.82 | Fe6 | 2.92 |
| Br25 | 0.91 | 0.083 0.560 0.476 | 0.81 | Fe4 | 2.89 |
| Br14 | 0.91 | 0.733 0.107 0.714 | 0.83 | Li9 | 1.99 |
| Br21 | 0.91 | 0.717 0.560 0.929 | 0.86 | Li3 | 2.79 |
| Br19 | 0.91 | 0.200 0.738 0.036 | 0.83 | Fe5 | 2.97 |
| Br34 | 0.91 | 0.467 0.595 0.298 | 0.84 | Fe4 | 2.95 |
| Br33 | 0.91 | 0.867 0.071 0.369 | 0.85 | Fe1 | 2.94 |
| Br6 | 0.91 | 0.183 0.976 0.702 | 0.83 | Fe6 | 2.79 |
| Br16 | 0.91 | 0.983 0.476 0.833 | 0.87 | Li8 | 1.86 |
| Br11 | 0.91 | 0.367 0.179 0.083 | 0.79 | Fe2 | 2.72 |
| Br20 | 0.90 | 0.817 0.262 0.988 | 0.80 | Fe2 | 2.86 |
| Br5 | 0.90 | 0.517 0.405 0.679 | 0.81 | Fe3 | 2.83 |
| Fe5 | 0.68 | 0.333 0.833 0.893 | 0.45 | Br41 | 2.11 |
| Fe1 | 0.68 | 0.000 0.155 0.226 | 0.46 | Br13 | 2.09 |

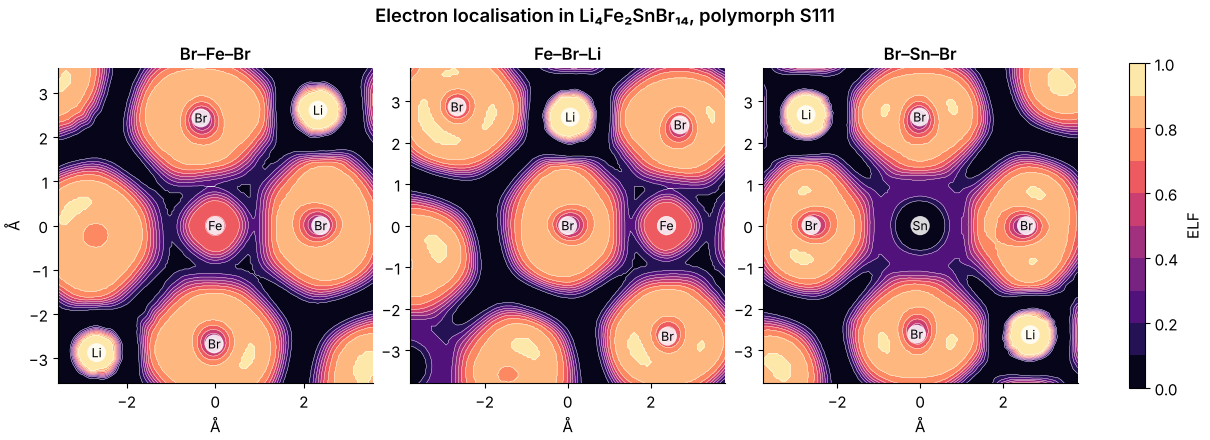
The electron localisation function of the valence electrons in planes through Br–Fe–Br, Fe–Br–Li and Br–Sn–Br. Atoms within 0.35 Å of a plane are labelled, and values inside their cores mean nothing. Any specks or ragged edges where the density is low are numerical noise.

VASP averages an electron's electrostatic energy in the smooth density over a small sphere round each nucleus. Between atoms of one element, a lower energy tends to bind the core electrons more tightly. It isn't a core level, which also feels exchange and correlation, and the true shape of the atom's own shells inside its sphere. So calculated core levels can split by more or less. These are VASP's values in eV, with the atoms in order of atomic number.

```
 average (electrostatic) potential at core
       1 -44.0879       2 -44.0901       3 -44.7473       4 -44.2250       5 -44.1067
       6 -44.1786       7 -44.2258       8 -44.1932       9 -43.9778      10 -44.0210
      11 -44.2074      12 -44.1868      13 -97.5958      14 -97.5338      15 -97.6999
      16 -97.6404      17 -97.5579      18 -97.4384      19 -68.6135      20 -68.7511
      21 -68.6545      22 -68.8231      23 -68.5979      24 -68.2709      25 -68.6997
      26 -68.7119      27 -68.7231      28 -68.4407      29 -68.3048      30 -68.7893
      31 -68.7479      32 -68.8294      33 -68.7412      34 -68.7723      35 -68.8377
      36 -68.7710      37 -68.3644      38 -68.5565      39 -68.8242      40 -68.7140
      41 -68.4725      42 -68.5272      43 -68.4892      44 -68.8657      45 -68.8494
      46 -68.6984      47 -68.7169      48 -68.7095      49 -68.8362      50 -68.8655
      51 -68.4632      52 -68.4746      53 -68.7191      54 -68.7607      55 -68.7370
      56 -68.3485      57 -68.3865      58 -68.6322      59 -68.8263      60 -68.7087
      61 -85.8283      62 -85.7682      63 -85.8148
```

| Site | Energy at the core (eV) | Below the element's mean (eV) | Madelung potential of the Bader charges (V) | Of the nominal charges (V) |
| --- | --- | --- | --- | --- |
| Li1 | -44.088 | -0.10 | -6.40 | -7.91 |
| Li2 | -44.090 | -0.10 | -6.66 | -8.46 |
| Li3 | -44.747 | +0.56 | -7.39 | -9.79 |
| Li4 | -44.225 | +0.04 | -6.59 | -7.81 |
| Li5 | -44.107 | -0.08 | -6.63 | -8.39 |
| Li6 | -44.179 | -0.01 | -6.11 | -7.37 |
| Li7 | -44.226 | +0.04 | -6.58 | -7.81 |
| Li8 | -44.193 | +0.01 | -6.59 | -7.75 |
| Li9 | -43.978 | -0.21 | -7.06 | -9.07 |
| Li10 | -44.021 | -0.17 | -6.80 | -8.47 |
| Li11 | -44.207 | +0.02 | -6.65 | -8.13 |
| Li12 | -44.187 | 0.00 | -6.67 | -8.13 |
| Fe1 | -97.596 | +0.02 | -10.94 | -21.04 |
| Fe2 | -97.534 | -0.04 | -11.12 | -21.40 |
| Fe3 | -97.700 | +0.12 | -10.76 | -20.48 |
| Fe4 | -97.640 | +0.06 | -10.81 | -20.82 |
| Fe5 | -97.558 | -0.02 | -11.12 | -21.36 |
| Fe6 | -97.438 | -0.14 | -11.08 | -21.60 |
| Sn1 | -85.828 | +0.02 | -11.99 | -26.21 |
| Sn2 | -85.768 | -0.04 | -12.23 | -26.33 |
| Sn3 | -85.815 | +0.01 | -11.91 | -26.02 |
| Br1 | -68.614 | -0.04 | +5.99 | +9.87 |
| Br2 | -68.751 | +0.09 | +5.88 | +9.79 |
| Br3 | -68.654 | 0.00 | +4.52 | +10.03 |
| Br4 | -68.823 | +0.17 | +6.03 | +11.14 |
| Br5 | -68.598 | -0.06 | +7.50 | +10.59 |
| Br6 | -68.271 | -0.39 | +4.24 | +7.69 |
| Br7 | -68.700 | +0.04 | +5.68 | +9.63 |
| Br8 | -68.712 | +0.05 | +5.96 | +10.20 |
| Br9 | -68.723 | +0.07 | +5.71 | +9.55 |
| Br10 | -68.441 | -0.22 | +5.86 | +9.02 |
| Br11 | -68.305 | -0.35 | +4.44 | +8.15 |
| Br12 | -68.789 | +0.13 | +5.98 | +10.93 |
| Br13 | -68.748 | +0.09 | +5.69 | +10.47 |
| Br14 | -68.829 | +0.17 | +6.95 | +10.65 |
| Br15 | -68.741 | +0.08 | +6.03 | +10.08 |
| Br16 | -68.772 | +0.11 | +7.47 | +11.07 |
| Br17 | -68.838 | +0.18 | +5.87 | +10.88 |
| Br18 | -68.771 | +0.11 | +6.09 | +11.23 |
| Br19 | -68.364 | -0.29 | +5.98 | +9.00 |
| Br20 | -68.556 | -0.10 | +7.21 | +10.03 |
| Br21 | -68.824 | +0.17 | +7.16 | +11.08 |
| Br22 | -68.714 | +0.06 | +5.82 | +9.81 |
| Br23 | -68.472 | -0.19 | +4.35 | +8.75 |
| Br24 | -68.527 | -0.13 | +6.09 | +9.64 |
| Br25 | -68.489 | -0.17 | +5.97 | +9.34 |
| Br26 | -68.866 | +0.21 | +5.94 | +11.06 |
| Br27 | -68.849 | +0.19 | +5.99 | +11.03 |
| Br28 | -68.698 | +0.04 | +5.72 | +9.71 |
| Br29 | -68.717 | +0.06 | +5.68 | +9.48 |
| Br30 | -68.710 | +0.05 | +5.75 | +9.61 |
| Br31 | -68.836 | +0.18 | +6.01 | +11.04 |
| Br32 | -68.865 | +0.21 | +5.79 | +10.74 |
| Br33 | -68.463 | -0.19 | +5.89 | +9.04 |
| Br34 | -68.475 | -0.18 | +5.96 | +9.16 |
| Br35 | -68.719 | +0.06 | +5.70 | +9.61 |
| Br36 | -68.761 | +0.10 | +6.00 | +10.04 |
| Br37 | -68.737 | +0.08 | +5.98 | +10.05 |
| Br38 | -68.349 | -0.31 | +5.95 | +9.10 |
| Br39 | -68.386 | -0.27 | +5.73 | +8.81 |
| Br40 | -68.632 | -0.03 | +4.39 | +9.74 |
| Br41 | -68.826 | +0.17 | +5.82 | +10.71 |
| Br42 | -68.709 | +0.05 | +5.69 | +9.57 |

The Madelung potentials are Ewald sums over point charges at the other nuclei. A higher one binds electrons more tightly, but it leaves out the atom's own charge and the shapes of its neighbours, so it need not follow small shifts. Their energy, E = ½ Σ qV, is -3.05 eV per atom with the Bader charges and -9.61 with the nominal ones.

## Thermal expansion and heat capacity of polymorph S111

The phonons here are calculated in the learned interatomic potential that was used for the structure search.

A harmonic crystal doesn't expand. A real one does because its frequencies change with strain, so that straining it can lower the phonons' free energy at the cost of some elastic energy. Two routes are taken. The first expands to first order about the static structure, which gives every direction. The second finds the least of the free energy over several volumes, which also gives the bulk modulus against temperature, but it keeps the static shape of the cell at each volume. Neither includes the change of frequency that the phonons' own amplitudes bring.

### Polymorph S111

The structure (P1, 63 atoms) was taken from DFT and relaxed again in the learned potential, since phonons need a structure at rest in the forces that are used. Its volume went from 25.763 to 25.220 Å³ per atom, a change of −2.1%, and the furthest that an atom moved within the cell was 0.024 Å. The conventional cell is then a = 9.727, b = 13.647 and c = 13.917 Å, with α = 109.6°, β = 104.3° and γ = 102.8°.

The force constants come from moving each of the 63 atoms of the primitive cell by ±0.02 Å along three axes, in a supercell of 252 atoms whose shortest repeat is 18.4 Å. On a mesh of 8×6×6 wave vectors, which avoids Γ, the frequencies reach 9.69 THz and average 4.29 THz. The lowest is 0.12 THz, so none is imaginary.

The mesh's modes are spread as follows, per atom of the crystal. Each mode is divided among the elements by their shares of its kinetic energy.

| Frequency (THz) | All | Li | Fe | Br | Sn |
| --- | --- | --- | --- | --- | --- |
| 0.00 to 0.32 | 0.0020 | 0.0000 | 0.0002 | 0.0016 | 0.0002 |
| 0.32 to 0.65 | 0.0153 | 0.0003 | 0.0013 | 0.0124 | 0.0013 |
| 0.65 to 0.97 | 0.0443 | 0.0008 | 0.0038 | 0.0358 | 0.0039 |
| 0.97 to 1.29 | 0.1027 | 0.0017 | 0.0080 | 0.0830 | 0.0100 |
| 1.29 to 1.62 | 0.1253 | 0.0022 | 0.0099 | 0.1018 | 0.0115 |
| 1.62 to 1.94 | 0.1723 | 0.0030 | 0.0121 | 0.1479 | 0.0092 |
| 1.94 to 2.26 | 0.1656 | 0.0028 | 0.0098 | 0.1489 | 0.0041 |
| 2.26 to 2.59 | 0.2323 | 0.0047 | 0.0150 | 0.2098 | 0.0028 |
| 2.59 to 2.91 | 0.1758 | 0.0029 | 0.0081 | 0.1632 | 0.0017 |
| 2.91 to 3.23 | 0.1743 | 0.0036 | 0.0109 | 0.1533 | 0.0066 |
| 3.23 to 3.55 | 0.2235 | 0.0045 | 0.0092 | 0.1937 | 0.0161 |
| 3.55 to 3.88 | 0.2629 | 0.0038 | 0.0149 | 0.2378 | 0.0064 |
| 3.88 to 4.20 | 0.0656 | 0.0008 | 0.0041 | 0.0605 | 0.0002 |
| 4.20 to 4.52 | 0.0586 | 0.0026 | 0.0006 | 0.0552 | 0.0002 |
| 4.52 to 4.85 | 0.0739 | 0.0044 | 0.0075 | 0.0619 | 0.0001 |
| 4.85 to 5.17 | 0.0745 | 0.0056 | 0.0129 | 0.0559 | 0.0001 |
| 5.17 to 5.49 | 0.0646 | 0.0139 | 0.0136 | 0.0365 | 0.0006 |
| 5.49 to 5.82 | 0.1360 | 0.0318 | 0.0200 | 0.0799 | 0.0043 |
| 5.82 to 6.14 | 0.0929 | 0.0323 | 0.0169 | 0.0353 | 0.0084 |
| 6.14 to 6.46 | 0.1170 | 0.0475 | 0.0149 | 0.0370 | 0.0175 |
| 6.46 to 6.79 | 0.0907 | 0.0401 | 0.0155 | 0.0244 | 0.0107 |
| 6.79 to 7.11 | 0.0701 | 0.0341 | 0.0138 | 0.0160 | 0.0062 |
| 7.11 to 7.43 | 0.0656 | 0.0427 | 0.0105 | 0.0095 | 0.0029 |
| 7.43 to 7.76 | 0.0466 | 0.0308 | 0.0075 | 0.0062 | 0.0021 |
| 7.76 to 8.08 | 0.0597 | 0.0398 | 0.0107 | 0.0071 | 0.0021 |
| 8.08 to 8.40 | 0.0745 | 0.0502 | 0.0133 | 0.0084 | 0.0026 |
| 8.40 to 8.73 | 0.0807 | 0.0581 | 0.0112 | 0.0077 | 0.0037 |
| 8.73 to 9.05 | 0.0686 | 0.0527 | 0.0059 | 0.0053 | 0.0046 |
| 9.05 to 9.37 | 0.0439 | 0.0360 | 0.0028 | 0.0030 | 0.0021 |
| 9.37 to 9.69 | 0.0202 | 0.0178 | 0.0007 | 0.0010 | 0.0007 |

#### Heat capacity and entropy

With x = hν/kT, a mode adds k·x²eˣ/(eˣ − 1)² to the heat capacity, k[x/(eˣ − 1) − ln(1 − e⁻ˣ)] to the entropy, and hν/2 + kT ln(1 − e⁻ˣ) to the free energy. These are averaged over the mesh, and given per atom. The mean square frequency is 23.75 THz², which corresponds to a Debye temperature of (h/k)·√(5⟨ν²⟩/3) = 302 K.

| T (K) | Free energy (meV) | Energy (meV) | Entropy (k) | Cv (k) | Cv (J/(g K)) |
| --- | --- | --- | --- | --- | --- |
| 0 | 26.60 | 26.60 | 0.0000 | 0.0000 | 0.0000 |
| 30 | 26.38 | 27.11 | 0.2802 | 0.5939 | 0.0753 |
| 40 | 26.05 | 27.76 | 0.4949 | 0.9098 | 0.1154 |
| 50 | 25.52 | 28.67 | 0.7289 | 1.1920 | 0.1512 |
| 75 | 23.31 | 31.86 | 1.3230 | 1.7400 | 0.2207 |
| 100 | 19.85 | 36.03 | 1.8773 | 2.1059 | 0.2671 |
| 125 | 15.26 | 40.85 | 2.3750 | 2.3472 | 0.2977 |
| 150 | 9.66 | 46.09 | 2.8182 | 2.5088 | 0.3182 |
| 200 | −4.16 | 57.35 | 3.5690 | 2.6985 | 0.3422 |
| 250 | −20.90 | 69.22 | 4.1830 | 2.7985 | 0.3549 |
| 300 | −40.06 | 81.41 | 4.6988 | 2.8566 | 0.3623 |
| 350 | −61.29 | 93.80 | 5.1421 | 2.8930 | 0.3669 |
| 400 | −84.29 | 106.32 | 5.5301 | 2.9173 | 0.3700 |
| 450 | −108.88 | 118.93 | 5.8747 | 2.9342 | 0.3721 |
| 500 | −134.87 | 131.60 | 6.1845 | 2.9464 | 0.3737 |
| 600 | −190.55 | 157.07 | 6.7233 | 2.9626 | 0.3757 |
| 700 | −250.51 | 182.64 | 7.1807 | 2.9724 | 0.3769 |
| 800 | −314.14 | 208.29 | 7.5781 | 2.9788 | 0.3778 |
| 900 | −380.98 | 233.97 | 7.9292 | 2.9832 | 0.3783 |
| 1000 | −450.69 | 259.70 | 8.2437 | 2.9864 | 0.3787 |

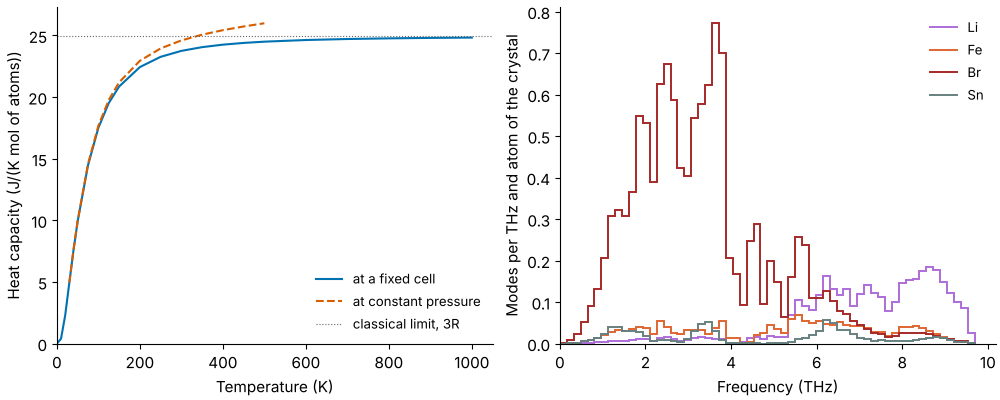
The lattice's heat capacity in S111 (left), and the density of the phonons from which it comes, divided among the elements by their shares of each mode's kinetic energy (right). The curve at constant pressure ends before the strain from warming passes 1.7% in the mean or 3% in one direction.

#### Stiffness

The cell was strained by ±0.6% in each of the six Voigt directions, with shears as engineering strains, and its atoms were relaxed each time. x, y and z are the Cartesian axes in which the conventional cell's unit vectors are a = (1.000, 0.000, 0.000), b = (−0.222, 0.975, 0.000), c = (−0.248, −0.401, 0.882). Stresses are in GPa, and positive in tension.

| Strain | xx | yy | zz | yz | xz | xy | Energy (meV/atom) | Largest shift (Å) |
| --- | --- | --- | --- | --- | --- | --- | --- | --- |
| +xx | 0.186 | 0.065 | 0.091 | −0.007 | 0.050 | −0.006 | 0.091 | 0.017 |
| −xx | −0.199 | −0.068 | −0.097 | 0.007 | −0.049 | 0.008 | 0.095 | 0.017 |
| +yy | 0.065 | 0.266 | 0.061 | 0.022 | 0.022 | −0.004 | 0.129 | 0.014 |
| −yy | −0.068 | −0.282 | −0.063 | −0.022 | −0.022 | 0.004 | 0.134 | 0.014 |
| +zz | 0.092 | 0.060 | 0.166 | 0.012 | 0.030 | 0.010 | 0.082 | 0.013 |
| −zz | −0.096 | −0.063 | −0.183 | −0.014 | −0.029 | −0.009 | 0.087 | 0.013 |
| +yz | −0.008 | 0.021 | 0.012 | 0.066 | 0.010 | 0.029 | 0.033 | 0.008 |
| −yz | 0.006 | −0.023 | −0.013 | −0.066 | −0.010 | −0.030 | 0.033 | 0.008 |
| +xz | 0.047 | 0.021 | 0.029 | 0.010 | 0.093 | −0.003 | 0.046 | 0.007 |
| −xz | −0.051 | −0.022 | −0.031 | −0.010 | −0.094 | 0.003 | 0.047 | 0.007 |
| +xy | −0.008 | −0.005 | 0.009 | 0.030 | −0.003 | 0.076 | 0.038 | 0.009 |
| −xy | 0.006 | 0.002 | −0.010 | −0.029 | 0.003 | −0.076 | 0.038 | 0.009 |

Each column of the stiffness is the difference between two such stresses over 0.012. So C₁₁ = (0.186 − (−0.199))/0.012 = 32.0 GPa. Making the matrix symmetric and giving it the relaxed structure's symmetry changes no entry by more than 0.1 GPa.

| C (GPa) | xx | yy | zz | yz | xz | xy |
| --- | --- | --- | --- | --- | --- | --- |
| xx | 32.0 | 11.1 | 15.7 | −1.1 | 8.2 | −1.2 |
| yy | 11.1 | 45.7 | 10.3 | 3.7 | 3.6 | −0.6 |
| zz | 15.7 | 10.3 | 29.1 | 2.2 | 5.0 | 1.6 |
| yz | −1.1 | 3.7 | 2.2 | 11.0 | 1.6 | 4.9 |
| xz | 8.2 | 3.6 | 5.0 | 1.6 | 15.6 | −0.5 |
| xy | −1.2 | −0.6 | 1.6 | 4.9 | −0.5 | 12.7 |

Its least eigenvalue is 6.1 GPa, so it resists every strain. Its inverse is the compliance S, and one over the sum of S's upper left nine entries is the static bulk modulus under even pressure, 17.6 GPa.

#### Grüneisen parameters

The force constants were calculated again in each of the twelve strained cells. A mode with eigenvector e and angular frequency ω then has γᵢ = −⟨e|∂D/∂εᵢ|e⟩/(2ω²) = −∂ln ω/∂εᵢ, where D is the dynamical matrix, and its volume parameter is the mean of γ along x, y and z. The optical modes at Γ are these. Modes within 0.005 THz share their mean. No separate long-range electric term is added to the phonons, so the splitting of longitudinal from transverse optical modes is missing at Γ and rough near it.

| Mode | THz | Mostly | γ xx | γ yy | γ zz | γ volume |
| --- | --- | --- | --- | --- | --- | --- |
| 4 | 1.10 | Br 80% | 2.90 | 1.47 | 3.66 | 2.68 |
| 5 | 1.12 | Br 81% | 2.46 | 2.11 | 2.79 | 2.46 |
| 6 | 1.16 | Br 78% | 2.05 | 2.48 | 2.62 | 2.38 |
| 7 | 1.17 | Br 83% | 2.29 | 2.36 | 4.03 | 2.89 |
| 8 | 1.18 | Br 81% | 2.17 | 2.50 | 2.64 | 2.44 |
| 9 | 1.22 | Br 76% | 1.64 | 2.21 | 2.54 | 2.13 |
| 10 | 1.24 | Br 78% | 1.51 | 2.64 | 2.92 | 2.36 |
| 11 | 1.28 | Br 89% | 1.77 | 2.67 | 2.74 | 2.39 |
| 12 | 1.31 | Br 81% | 1.58 | 2.74 | 1.71 | 2.01 |
| 13 | 1.35 | Br 78% | 1.33 | 2.10 | 2.46 | 1.96 |
| 14 | 1.42 | Br 81% | 1.58 | 2.99 | 1.07 | 1.88 |
| 15 | 1.49 | Br 88% | 2.75 | 1.36 | 1.34 | 1.82 |
| 16 | 1.55 | Br 81% | 2.93 | 1.35 | 1.41 | 1.90 |
| 17 | 1.61 | Br 83% | 2.38 | 1.48 | 2.35 | 2.07 |
| 18 | 1.65 | Br 88% | 2.37 | 2.08 | 1.91 | 2.12 |
| 19 | 1.68 | Br 80% | 1.91 | 1.54 | 2.15 | 1.87 |
| 20 | 1.70 | Br 82% | 1.26 | 2.40 | 1.31 | 1.66 |
| 21 | 1.71 | Br 86% | 2.06 | 1.47 | 1.81 | 1.78 |
| 22 | 1.73 | Br 77% | 1.61 | 2.50 | 1.12 | 1.75 |
| 23 | 1.74 | Br 80% | 2.24 | 1.38 | 1.89 | 1.84 |
| 24 | 1.76 | Br 81% | 1.60 | 2.12 | 1.29 | 1.67 |
| 25 | 1.79 | Br 83% | 1.81 | 2.53 | 1.74 | 2.03 |
| 26 | 1.81 | Br 83% | 1.62 | 2.40 | 1.45 | 1.82 |
| 27 | 1.85 | Br 93% | 2.05 | 2.74 | 1.38 | 2.06 |
| 28 | 1.88 | Br 91% | 1.86 | 1.44 | 1.74 | 1.68 |
| 29 | 1.91 | Br 91% | 2.47 | 2.26 | 1.42 | 2.05 |
| 30 | 1.98 | Br 89% | 1.96 | 2.01 | 1.57 | 1.85 |
| 31 | 2.00 | Br 87% | 2.28 | 1.41 | 1.78 | 1.83 |
| 32 | 2.03 | Br 90% | 1.66 | 2.59 | 1.40 | 1.88 |
| 33 | 2.07 | Br 87% | 1.85 | 1.75 | 1.32 | 1.64 |
| 34 | 2.08 | Br 85% | 1.40 | 1.59 | 1.54 | 1.51 |
| 35 | 2.11 | Br 93% | 1.58 | 2.21 | 1.17 | 1.65 |
| 36 | 2.13 | Br 93% | 1.63 | 2.25 | 1.14 | 1.67 |
| 37 | 2.19 | Br 92% | 1.43 | 1.79 | 1.22 | 1.48 |
| 38 | 2.21 | Br 92% | 1.81 | 1.75 | 1.81 | 1.79 |
| 39 | 2.24 | Br 94% | 1.36 | 1.36 | 1.50 | 1.41 |
| 40 | 2.25 | Br 89% | 1.01 | 1.39 | 1.30 | 1.23 |
| 41 | 2.29 | Br 90% | 0.99 | 1.76 | 1.35 | 1.37 |
| 42 | 2.30 | Br 90% | 1.11 | 1.71 | 1.37 | 1.40 |
| 43 | 2.32 | Br 90% | 0.82 | 1.69 | 0.93 | 1.14 |
| 44 | 2.35 | Br 90% | 1.15 | 1.90 | 1.24 | 1.43 |
| 45 | 2.37 | Br 90% | 1.09 | 1.40 | 1.05 | 1.18 |
| 46 | 2.40 | Br 87% | 1.33 | 1.42 | 1.34 | 1.36 |
| 47 | 2.41 | Br 87% | 1.14 | 1.44 | 1.31 | 1.29 |
| 48 | 2.44 | Br 93% | 1.54 | 1.24 | 1.15 | 1.31 |
| 49 | 2.47 | Br 94% | 1.46 | 1.01 | 0.89 | 1.12 |
| 50 | 2.49 | Br 91% | 1.12 | 1.34 | 1.16 | 1.21 |
| 51 | 2.54 | Br 88% | 1.17 | 1.29 | 1.06 | 1.17 |
| 52 | 2.56 | Br 89% | 1.02 | 1.51 | 1.03 | 1.19 |
| 53 | 2.57 | Br 86% | 1.17 | 1.16 | 1.09 | 1.14 |
| 54 | 2.59 | Br 90% | 1.28 | 1.26 | 1.04 | 1.19 |
| 55 | 2.61 | Br 93% | 1.21 | 1.28 | 1.00 | 1.16 |
| 56 | 2.62 | Br 93% | 0.85 | 1.10 | 1.03 | 0.99 |
| 57 | 2.64 | Br 93% | 0.89 | 1.75 | 0.89 | 1.18 |
| 58 | 2.66 | Br 94% | 0.95 | 1.36 | 0.97 | 1.09 |
| 59 | 2.69 | Br 95% | 1.19 | 1.07 | 1.19 | 1.15 |
| 60 | 2.71 | Br 96% | 1.08 | 1.50 | 1.03 | 1.20 |
| 61 | 2.72 | Br 93% | 0.92 | 1.00 | 0.96 | 0.96 |
| 62 | 2.77 | Br 92% | 0.87 | 1.42 | 0.89 | 1.06 |
| 63 | 2.79 | Br 96% | 1.13 | 1.14 | 0.88 | 1.05 |
| 64 | 2.81 | Br 91% | 0.76 | 1.08 | 0.57 | 0.80 |
| 65 | 2.83 | Br 95% | 0.98 | 0.87 | 0.91 | 0.92 |
| 66 | 2.90 | Br 77% | 1.10 | 0.97 | 0.66 | 0.91 |
| 67 | 2.96 | Br 91% | 1.01 | 0.74 | 0.61 | 0.79 |
| 68 | 3.02 | Br 89% | 1.05 | 0.91 | 0.50 | 0.82 |
| 69 | 3.05 | Br 89% | 0.94 | 0.81 | 0.54 | 0.76 |
| 70 | 3.08 | Br 86% | 0.99 | 0.49 | 0.66 | 0.72 |
| 71 | 3.09 | Br 80% | 0.88 | 0.76 | 0.68 | 0.78 |
| 72 | 3.11 | Br 89% | 0.84 | 0.62 | 0.62 | 0.70 |
| 73 | 3.13 | Br 86% | 0.80 | 0.86 | 0.57 | 0.74 |
| 74 | 3.15 | Br 85% | 0.67 | 0.58 | 0.48 | 0.58 |
| 75 | 3.18 | Br 88% | 0.57 | 0.84 | 0.69 | 0.70 |
| 76 | 3.19 | Br 87% | 0.82 | 0.68 | 0.56 | 0.69 |
| 77 | 3.22 | Br 86% | 0.79 | 0.91 | 0.56 | 0.76 |
| 78 | 3.25 | Br 87% | 0.79 | 0.82 | 0.76 | 0.79 |
| 79 | 3.29 | Br 83% | 0.57 | 0.89 | 0.52 | 0.66 |
| 80 | 3.30 | Br 89% | 0.88 | 0.82 | 0.52 | 0.74 |
| 81 | 3.31 | Br 91% | 0.73 | 0.81 | 0.58 | 0.71 |
| 82 | 3.33 | Br 93% | 0.52 | 0.82 | 0.62 | 0.65 |
| 83 | 3.36 | Br 83% | 0.64 | 0.78 | 0.64 | 0.69 |
| 84 | 3.38 | Br 80% | 0.62 | 0.82 | 0.92 | 0.79 |
| 85 | 3.42 | Br 85% | 0.66 | 0.78 | 0.58 | 0.68 |
| 86 | 3.45 | Br 86% | 0.72 | 0.87 | 0.77 | 0.79 |
| 87 | 3.47 | Br 86% | 0.60 | 0.74 | 0.49 | 0.61 |
| 88 | 3.50 | Br 90% | 0.71 | 0.75 | 0.45 | 0.64 |
| 89 | 3.54 | Br 89% | 0.82 | 0.66 | 0.66 | 0.71 |
| 90 | 3.55 | Br 88% | 0.61 | 0.95 | 0.71 | 0.76 |
| 91 | 3.55 | Br 90% | 0.75 | 0.99 | 0.71 | 0.82 |
| 92 | 3.56 | Br 90% | 0.75 | 0.85 | 0.66 | 0.75 |
| 93 | 3.59 | Br 93% | 0.64 | 0.66 | 0.94 | 0.75 |
| 94 | 3.60 | Br 93% | 0.83 | 0.81 | 0.73 | 0.79 |
| 95 | 3.61 | Br 92% | 0.79 | 0.96 | 0.55 | 0.77 |
| 96 | 3.63 | Br 93% | 0.68 | 0.77 | 0.68 | 0.71 |
| 97 | 3.64 | Br 92% | 0.86 | 0.95 | 0.64 | 0.82 |
| 98 | 3.68 | Br 92% | 0.71 | 0.96 | 0.70 | 0.79 |
| 99 | 3.70 | Br 90% | 0.68 | 0.91 | 0.55 | 0.71 |
| 100 | 3.72 | Br 91% | 0.66 | 0.68 | 0.71 | 0.68 |
| 101 | 3.75 | Br 90% | 0.56 | 1.00 | 0.61 | 0.73 |
| 102 | 3.77 | Br 88% | 0.59 | 0.74 | 0.60 | 0.64 |
| 103 | 3.81 | Br 82% | 0.35 | 0.57 | 0.31 | 0.41 |
| 104 | 3.83 | Br 90% | 0.62 | 0.43 | 0.36 | 0.47 |
| 105 | 3.85 | Br 93% | 0.77 | 0.97 | 0.65 | 0.80 |
| 106 | 3.87 | Br 94% | 0.86 | 0.80 | 0.51 | 0.72 |
| 107 | 3.88 | Br 91% | 0.62 | 0.91 | 0.59 | 0.70 |
| 108 | 3.90 | Br 94% | 0.79 | 0.84 | 0.51 | 0.71 |
| 109 | 3.97 | Br 94% | 0.78 | 0.83 | 1.00 | 0.87 |
| 110 | 4.08 | Br 92% | 0.50 | 0.74 | 0.81 | 0.68 |
| 111 | 4.10 | Br 92% | 0.53 | 0.62 | 0.67 | 0.61 |
| 112 | 4.30 | Br 96% | 1.77 | 0.52 | 0.74 | 1.01 |
| 113 | 4.45 | Br 93% | 0.79 | 1.14 | 1.06 | 1.00 |
| 114 | 4.46 | Br 93% | 0.76 | 1.10 | 1.29 | 1.05 |
| 115 | 4.53 | Br 94% | 0.80 | 1.04 | 0.74 | 0.86 |
| 116 | 4.55 | Br 94% | 0.72 | 1.16 | 0.59 | 0.82 |
| 117 | 4.57 | Br 94% | 0.68 | 0.71 | 0.99 | 0.79 |
| 118 | 4.66 | Br 78% | 1.10 | 0.76 | 1.14 | 1.00 |
| 119 | 4.81 | Br 74% | 0.41 | 1.58 | 1.48 | 1.16 |
| 120 | 4.83 | Br 61% | 1.26 | 0.92 | 1.36 | 1.18 |
| 121 | 4.92 | Br 73% | 0.97 | 0.73 | 1.14 | 0.94 |
| 122 | 4.95 | Br 66% | 0.60 | 1.82 | 1.52 | 1.31 |
| 123 | 5.00 | Br 84% | 0.64 | 0.80 | 0.91 | 0.79 |
| 124 | 5.09 | Br 78% | 0.84 | 0.73 | 0.92 | 0.83 |
| 125 | 5.18 | Br 58% | 1.13 | 1.66 | 1.54 | 1.45 |
| 126 | 5.37 | Br 71% | 0.78 | 0.87 | 0.93 | 0.86 |
| 127 | 5.40 | Br 48% | 1.75 | 1.44 | 2.34 | 1.84 |
| 128 | 5.41 | Br 55% | 0.97 | 1.61 | 1.35 | 1.31 |
| 129 | 5.51 | Br 43% | 1.47 | 1.84 | 1.84 | 1.71 |
| 130 | 5.53 | Br 60% | 1.80 | 0.99 | 1.03 | 1.27 |
| 131 | 5.59 | Br 46% | 1.43 | 1.08 | 1.87 | 1.46 |
| 132 | 5.62 | Br 71% | 0.88 | 1.00 | 0.80 | 0.89 |
| 133 | 5.65 | Br 54% | 0.98 | 1.69 | 1.86 | 1.51 |
| 134 | 5.67 | Br 92% | 0.46 | 0.62 | 0.50 | 0.53 |
| 135 | 5.68 | Br 47% | 1.03 | 1.23 | 1.66 | 1.31 |
| 136 | 5.72 | Br 51% | 0.98 | 1.50 | 0.85 | 1.11 |
| 137 | 5.78 | Br 72% | 1.76 | 0.74 | 0.57 | 1.03 |
| 138 | 5.83 | Br 42% | 1.10 | 1.50 | 1.03 | 1.21 |
| 139 | 5.87 | Li 38% | 1.10 | 1.65 | 1.97 | 1.57 |
| 140 | 5.96 | Li 39% | 1.41 | 1.79 | 0.86 | 1.35 |
| 141 | 6.01 | Br 40% | 1.51 | 1.10 | 1.50 | 1.37 |
| 142 | 6.12 | Li 42% | 1.04 | 2.21 | 0.95 | 1.40 |
| 143 | 6.17 | Li 38% | 1.05 | 1.67 | 1.35 | 1.35 |
| 144 | 6.23 | Li 40% | 0.97 | 1.64 | 1.46 | 1.36 |
| 145 | 6.24 | Li 51% | 2.08 | 1.49 | 1.21 | 1.59 |
| 146 | 6.27 | Li 54% | 1.44 | 1.71 | 1.70 | 1.62 |
| 147 | 6.29 | Li 43% | 1.21 | 1.56 | 1.18 | 1.32 |
| 148 | 6.33 | Br 39% | 0.89 | 1.64 | 0.61 | 1.05 |
| 149 | 6.33 | Li 34% | 1.48 | 1.26 | 0.70 | 1.15 |
| 150 | 6.43 | Li 38% | 0.90 | 1.60 | 0.95 | 1.15 |
| 151 | 6.45 | Br 36% | 1.02 | 1.16 | 0.84 | 1.00 |
| 152 | 6.52 | Br 39% | 0.69 | 1.09 | 0.71 | 0.83 |
| 153 | 6.54 | Li 40% | 1.71 | 0.86 | 1.06 | 1.21 |
| 154 | 6.67 | Li 57% | 0.84 | 2.48 | 0.95 | 1.42 |
| 155 | 6.74 | Li 57% | 2.54 | 1.19 | 0.69 | 1.48 |
| 156 | 6.78 | Li 39% | 1.08 | 1.37 | 0.68 | 1.04 |
| 157 | 6.82 | Li 49% | 0.74 | 1.93 | 0.85 | 1.17 |
| 158 | 6.93 | Li 52% | 1.30 | 1.49 | 0.91 | 1.23 |
| 159 | 6.97 | Li 57% | 0.98 | 1.72 | 1.00 | 1.23 |
| 160 | 7.07 | Li 53% | 1.33 | 1.34 | 0.86 | 1.18 |
| 161 | 7.15 | Li 78% | 1.72 | 2.20 | 0.71 | 1.54 |
| 162 | 7.16 | Li 68% | 1.37 | 2.17 | 0.70 | 1.41 |
| 163 | 7.28 | Li 66% | 1.22 | 1.55 | 1.04 | 1.27 |
| 164 | 7.33 | Li 58% | 1.47 | 1.03 | 0.97 | 1.16 |
| 165 | 7.43 | Li 60% | 1.21 | 1.20 | 0.87 | 1.09 |
| 166 | 7.58 | Li 77% | 1.11 | 1.70 | 1.07 | 1.29 |
| 167 | 7.58 | Li 63% | 1.11 | 1.70 | 1.07 | 1.29 |
| 168 | 7.86 | Li 65% | 1.46 | 0.67 | 1.52 | 1.22 |
| 169 | 7.93 | Li 62% | 0.96 | 1.65 | 0.75 | 1.12 |
| 170 | 8.00 | Li 72% | 1.33 | 0.87 | 1.29 | 1.16 |
| 171 | 8.04 | Li 69% | 0.98 | 1.91 | 0.44 | 1.11 |
| 172 | 8.12 | Li 60% | 0.78 | 1.86 | 0.45 | 1.03 |
| 173 | 8.17 | Li 68% | 1.03 | 1.98 | 0.43 | 1.15 |
| 174 | 8.22 | Li 69% | 1.19 | 1.88 | 0.28 | 1.12 |
| 175 | 8.30 | Li 61% | 0.93 | 1.38 | 0.54 | 0.95 |
| 176 | 8.39 | Li 70% | 0.80 | 1.59 | 0.84 | 1.07 |
| 177 | 8.43 | Li 58% | 0.45 | 2.03 | 0.35 | 0.94 |
| 178 | 8.55 | Li 64% | 0.81 | 1.49 | 0.60 | 0.96 |
| 179 | 8.61 | Li 69% | 0.64 | 1.37 | 0.84 | 0.95 |
| 180 | 8.65 | Li 77% | 0.86 | 1.34 | 0.89 | 1.03 |
| 181 | 8.69 | Li 73% | 1.04 | 1.03 | 1.03 | 1.04 |
| 182 | 8.78 | Li 79% | 0.90 | 1.35 | 0.83 | 1.03 |
| 183 | 8.83 | Li 82% | 1.12 | 1.40 | 0.85 | 1.12 |
| 184 | 8.88 | Li 80% | 1.15 | 0.90 | 1.11 | 1.05 |
| 185 | 8.91 | Li 76% | 0.86 | 1.28 | 0.87 | 1.00 |
| 186 | 8.96 | Li 87% | 0.85 | 2.00 | 0.22 | 1.02 |
| 187 | 9.22 | Li 83% | 1.01 | 1.13 | 0.98 | 1.04 |
| 188 | 9.33 | Li 87% | 0.92 | 1.19 | 0.88 | 1.00 |
| 189 | 9.47 | Li 90% | 0.89 | 1.11 | 0.95 | 0.98 |

Over the whole mesh, with the branches numbered by frequency at each wave vector:

| Branch | Range (THz) | Mean γ | Its standard deviation | Heat capacity at 300 K (k) | Mostly |
| --- | --- | --- | --- | --- | --- |
| 1 | 0.12 to 0.90 | 2.89 | 0.54 | 0.999 | Br 81% |
| 2 | 0.18 to 0.96 | 2.43 | 0.47 | 0.999 | Br 81% |
| 3 | 0.26 to 1.00 | 2.62 | 0.48 | 0.999 | Br 81% |
| 4 | 0.81 to 1.08 | 2.45 | 0.40 | 0.998 | Br 81% |
| 5 | 0.84 to 1.14 | 2.58 | 0.44 | 0.998 | Br 81% |
| 6 | 0.93 to 1.18 | 2.64 | 0.49 | 0.998 | Br 81% |
| 7 | 1.06 to 1.21 | 2.53 | 0.45 | 0.997 | Br 81% |
| 8 | 1.09 to 1.26 | 2.56 | 0.41 | 0.997 | Br 81% |
| 9 | 1.14 to 1.29 | 2.48 | 0.34 | 0.997 | Br 80% |
| 10 | 1.20 to 1.31 | 2.46 | 0.42 | 0.997 | Br 81% |
| 11 | 1.21 to 1.35 | 2.25 | 0.26 | 0.996 | Br 80% |
| 12 | 1.25 to 1.39 | 2.15 | 0.14 | 0.996 | Br 80% |
| 13 | 1.31 to 1.46 | 2.13 | 0.13 | 0.996 | Br 80% |
| 14 | 1.35 to 1.48 | 2.02 | 0.13 | 0.996 | Br 81% |
| 15 | 1.38 to 1.52 | 1.98 | 0.11 | 0.995 | Br 82% |
| 16 | 1.41 to 1.61 | 1.95 | 0.12 | 0.995 | Br 82% |
| 17 | 1.44 to 1.63 | 1.92 | 0.10 | 0.995 | Br 82% |
| 18 | 1.49 to 1.66 | 1.91 | 0.12 | 0.995 | Br 83% |
| 19 | 1.54 to 1.69 | 1.87 | 0.12 | 0.994 | Br 83% |
| 20 | 1.60 to 1.72 | 1.84 | 0.11 | 0.994 | Br 83% |
| 21 | 1.61 to 1.76 | 1.85 | 0.10 | 0.994 | Br 83% |
| 22 | 1.69 to 1.77 | 1.82 | 0.10 | 0.994 | Br 84% |
| 23 | 1.72 to 1.81 | 1.82 | 0.09 | 0.993 | Br 86% |
| 24 | 1.75 to 1.84 | 1.88 | 0.12 | 0.993 | Br 87% |
| 25 | 1.77 to 1.87 | 1.88 | 0.09 | 0.993 | Br 86% |
| 26 | 1.79 to 1.89 | 1.88 | 0.09 | 0.993 | Br 87% |
| 27 | 1.84 to 1.91 | 1.87 | 0.11 | 0.993 | Br 87% |
| 28 | 1.87 to 1.94 | 1.89 | 0.10 | 0.992 | Br 88% |
| 29 | 1.89 to 1.96 | 1.86 | 0.08 | 0.992 | Br 88% |
| 30 | 1.92 to 1.98 | 1.83 | 0.08 | 0.992 | Br 88% |
| 31 | 1.94 to 2.01 | 1.76 | 0.10 | 0.992 | Br 87% |
| 32 | 1.96 to 2.03 | 1.73 | 0.08 | 0.991 | Br 88% |
| 33 | 2.00 to 2.07 | 1.69 | 0.08 | 0.991 | Br 89% |
| 34 | 2.03 to 2.09 | 1.68 | 0.08 | 0.991 | Br 90% |
| 35 | 2.06 to 2.12 | 1.64 | 0.08 | 0.991 | Br 90% |
| 36 | 2.07 to 2.17 | 1.64 | 0.08 | 0.991 | Br 93% |
| 37 | 2.11 to 2.19 | 1.60 | 0.09 | 0.990 | Br 93% |
| 38 | 2.18 to 2.21 | 1.50 | 0.10 | 0.990 | Br 91% |
| 39 | 2.21 to 2.25 | 1.37 | 0.10 | 0.989 | Br 91% |
| 40 | 2.24 to 2.28 | 1.21 | 0.10 | 0.989 | Br 88% |
| 41 | 2.26 to 2.31 | 1.28 | 0.08 | 0.989 | Br 89% |
| 42 | 2.28 to 2.34 | 1.26 | 0.10 | 0.989 | Br 89% |
| 43 | 2.31 to 2.35 | 1.25 | 0.11 | 0.988 | Br 89% |
| 44 | 2.34 to 2.37 | 1.25 | 0.10 | 0.988 | Br 90% |
| 45 | 2.36 to 2.40 | 1.28 | 0.10 | 0.988 | Br 90% |
| 46 | 2.38 to 2.42 | 1.22 | 0.09 | 0.988 | Br 90% |
| 47 | 2.40 to 2.44 | 1.24 | 0.09 | 0.988 | Br 90% |
| 48 | 2.41 to 2.47 | 1.21 | 0.09 | 0.987 | Br 91% |
| 49 | 2.43 to 2.48 | 1.17 | 0.09 | 0.987 | Br 91% |
| 50 | 2.47 to 2.51 | 1.14 | 0.06 | 0.987 | Br 91% |
| 51 | 2.49 to 2.54 | 1.11 | 0.06 | 0.987 | Br 91% |
| 52 | 2.51 to 2.56 | 1.09 | 0.07 | 0.986 | Br 91% |
| 53 | 2.53 to 2.57 | 1.09 | 0.08 | 0.986 | Br 92% |
| 54 | 2.55 to 2.60 | 1.09 | 0.06 | 0.986 | Br 93% |
| 55 | 2.57 to 2.61 | 1.10 | 0.07 | 0.986 | Br 93% |
| 56 | 2.59 to 2.64 | 1.11 | 0.07 | 0.986 | Br 93% |
| 57 | 2.62 to 2.67 | 1.11 | 0.06 | 0.985 | Br 93% |
| 58 | 2.64 to 2.69 | 1.10 | 0.06 | 0.985 | Br 92% |
| 59 | 2.67 to 2.70 | 1.11 | 0.06 | 0.985 | Br 94% |
| 60 | 2.69 to 2.74 | 1.12 | 0.05 | 0.984 | Br 94% |
| 61 | 2.72 to 2.77 | 1.09 | 0.08 | 0.984 | Br 94% |
| 62 | 2.74 to 2.79 | 1.11 | 0.07 | 0.984 | Br 95% |
| 63 | 2.77 to 2.81 | 1.10 | 0.08 | 0.984 | Br 94% |
| 64 | 2.80 to 2.87 | 0.95 | 0.10 | 0.983 | Br 91% |
| 65 | 2.82 to 2.90 | 0.99 | 0.06 | 0.983 | Br 91% |
| 66 | 2.89 to 2.94 | 0.85 | 0.07 | 0.982 | Br 85% |
| 67 | 2.93 to 3.03 | 0.82 | 0.06 | 0.981 | Br 87% |
| 68 | 2.96 to 3.05 | 0.78 | 0.05 | 0.981 | Br 89% |
| 69 | 2.98 to 3.07 | 0.79 | 0.06 | 0.981 | Br 90% |
| 70 | 3.02 to 3.09 | 0.78 | 0.05 | 0.980 | Br 90% |
| 71 | 3.05 to 3.12 | 0.79 | 0.07 | 0.980 | Br 90% |
| 72 | 3.08 to 3.14 | 0.76 | 0.07 | 0.980 | Br 87% |
| 73 | 3.11 to 3.16 | 0.72 | 0.06 | 0.979 | Br 88% |
| 74 | 3.13 to 3.18 | 0.71 | 0.05 | 0.979 | Br 87% |
| 75 | 3.16 to 3.22 | 0.71 | 0.04 | 0.979 | Br 87% |
| 76 | 3.18 to 3.24 | 0.71 | 0.04 | 0.978 | Br 87% |
| 77 | 3.20 to 3.27 | 0.72 | 0.05 | 0.978 | Br 87% |
| 78 | 3.24 to 3.30 | 0.69 | 0.05 | 0.978 | Br 86% |
| 79 | 3.26 to 3.31 | 0.69 | 0.03 | 0.977 | Br 85% |
| 80 | 3.28 to 3.34 | 0.71 | 0.05 | 0.977 | Br 85% |
| 81 | 3.31 to 3.35 | 0.71 | 0.05 | 0.977 | Br 85% |
| 82 | 3.33 to 3.38 | 0.69 | 0.04 | 0.976 | Br 87% |
| 83 | 3.35 to 3.41 | 0.68 | 0.04 | 0.976 | Br 86% |
| 84 | 3.37 to 3.43 | 0.68 | 0.04 | 0.976 | Br 86% |
| 85 | 3.40 to 3.46 | 0.65 | 0.04 | 0.975 | Br 85% |
| 86 | 3.44 to 3.48 | 0.68 | 0.05 | 0.975 | Br 87% |
| 87 | 3.45 to 3.51 | 0.70 | 0.05 | 0.975 | Br 88% |
| 88 | 3.48 to 3.52 | 0.71 | 0.04 | 0.974 | Br 88% |
| 89 | 3.51 to 3.54 | 0.74 | 0.04 | 0.974 | Br 89% |
| 90 | 3.53 to 3.56 | 0.75 | 0.04 | 0.974 | Br 89% |
| 91 | 3.54 to 3.58 | 0.76 | 0.05 | 0.973 | Br 90% |
| 92 | 3.56 to 3.60 | 0.75 | 0.06 | 0.973 | Br 90% |
| 93 | 3.58 to 3.62 | 0.74 | 0.05 | 0.973 | Br 91% |
| 94 | 3.60 to 3.64 | 0.77 | 0.04 | 0.973 | Br 92% |
| 95 | 3.61 to 3.66 | 0.78 | 0.05 | 0.972 | Br 91% |
| 96 | 3.63 to 3.67 | 0.80 | 0.05 | 0.972 | Br 92% |
| 97 | 3.65 to 3.69 | 0.78 | 0.05 | 0.972 | Br 91% |
| 98 | 3.67 to 3.71 | 0.76 | 0.06 | 0.971 | Br 90% |
| 99 | 3.69 to 3.73 | 0.74 | 0.06 | 0.971 | Br 90% |
| 100 | 3.70 to 3.75 | 0.74 | 0.07 | 0.971 | Br 90% |
| 101 | 3.73 to 3.76 | 0.73 | 0.08 | 0.971 | Br 90% |
| 102 | 3.75 to 3.79 | 0.68 | 0.08 | 0.970 | Br 90% |
| 103 | 3.77 to 3.81 | 0.63 | 0.08 | 0.970 | Br 89% |
| 104 | 3.79 to 3.83 | 0.63 | 0.07 | 0.970 | Br 90% |
| 105 | 3.81 to 3.85 | 0.61 | 0.07 | 0.969 | Br 90% |
| 106 | 3.83 to 3.87 | 0.64 | 0.05 | 0.969 | Br 91% |
| 107 | 3.85 to 3.89 | 0.64 | 0.06 | 0.969 | Br 91% |
| 108 | 3.87 to 3.96 | 0.70 | 0.05 | 0.968 | Br 93% |
| 109 | 3.97 to 4.03 | 0.80 | 0.05 | 0.967 | Br 94% |
| 110 | 4.02 to 4.08 | 0.65 | 0.05 | 0.966 | Br 91% |
| 111 | 4.06 to 4.11 | 0.62 | 0.03 | 0.965 | Br 91% |
| 112 | 4.28 to 4.30 | 1.06 | 0.05 | 0.962 | Br 96% |
| 113 | 4.44 to 4.46 | 0.97 | 0.03 | 0.959 | Br 93% |
| 114 | 4.46 to 4.50 | 1.01 | 0.04 | 0.958 | Br 94% |
| 115 | 4.51 to 4.53 | 0.87 | 0.02 | 0.958 | Br 94% |
| 116 | 4.54 to 4.57 | 0.84 | 0.03 | 0.957 | Br 94% |
| 117 | 4.57 to 4.61 | 0.83 | 0.03 | 0.956 | Br 93% |
| 118 | 4.60 to 4.68 | 1.06 | 0.06 | 0.955 | Br 77% |
| 119 | 4.77 to 4.82 | 1.10 | 0.07 | 0.952 | Br 72% |
| 120 | 4.82 to 4.87 | 1.02 | 0.07 | 0.951 | Br 72% |
| 121 | 4.90 to 4.95 | 0.90 | 0.06 | 0.950 | Br 77% |
| 122 | 4.96 to 5.02 | 1.04 | 0.22 | 0.949 | Br 76% |
| 123 | 5.00 to 5.08 | 0.98 | 0.16 | 0.947 | Br 73% |
| 124 | 5.09 to 5.13 | 0.93 | 0.15 | 0.946 | Br 77% |
| 125 | 5.16 to 5.22 | 1.27 | 0.17 | 0.944 | Br 62% |
| 126 | 5.31 to 5.38 | 1.25 | 0.23 | 0.941 | Br 61% |
| 127 | 5.36 to 5.42 | 1.32 | 0.16 | 0.940 | Br 55% |
| 128 | 5.41 to 5.49 | 1.65 | 0.15 | 0.939 | Br 48% |
| 129 | 5.49 to 5.53 | 1.41 | 0.19 | 0.938 | Br 50% |
| 130 | 5.52 to 5.56 | 1.26 | 0.14 | 0.937 | Br 54% |
| 131 | 5.57 to 5.61 | 1.31 | 0.12 | 0.936 | Br 56% |
| 132 | 5.60 to 5.65 | 1.12 | 0.23 | 0.935 | Br 63% |
| 133 | 5.64 to 5.67 | 0.98 | 0.18 | 0.935 | Br 71% |
| 134 | 5.66 to 5.70 | 0.95 | 0.26 | 0.934 | Br 71% |
| 135 | 5.68 to 5.73 | 1.27 | 0.17 | 0.933 | Br 57% |
| 136 | 5.70 to 5.79 | 1.22 | 0.16 | 0.932 | Br 51% |
| 137 | 5.76 to 5.86 | 1.26 | 0.16 | 0.931 | Br 51% |
| 138 | 5.82 to 5.92 | 1.21 | 0.09 | 0.930 | Br 48% |
| 139 | 5.87 to 5.97 | 1.48 | 0.10 | 0.928 | Li 37% |
| 140 | 5.94 to 6.02 | 1.40 | 0.07 | 0.927 | Li 38% |
| 141 | 5.99 to 6.08 | 1.40 | 0.07 | 0.926 | Li 38% |
| 142 | 6.04 to 6.12 | 1.37 | 0.10 | 0.925 | Li 37% |
| 143 | 6.10 to 6.18 | 1.33 | 0.08 | 0.923 | Li 37% |
| 144 | 6.14 to 6.22 | 1.29 | 0.17 | 0.922 | Li 37% |
| 145 | 6.19 to 6.27 | 1.36 | 0.17 | 0.921 | Li 42% |
| 146 | 6.23 to 6.30 | 1.36 | 0.20 | 0.920 | Li 44% |
| 147 | 6.26 to 6.34 | 1.35 | 0.20 | 0.920 | Li 44% |
| 148 | 6.29 to 6.39 | 1.28 | 0.17 | 0.918 | Li 41% |
| 149 | 6.34 to 6.44 | 1.23 | 0.14 | 0.917 | Li 39% |
| 150 | 6.39 to 6.49 | 1.23 | 0.12 | 0.916 | Li 41% |
| 151 | 6.44 to 6.55 | 1.19 | 0.13 | 0.915 | Li 40% |
| 152 | 6.50 to 6.60 | 1.21 | 0.14 | 0.913 | Li 42% |
| 153 | 6.54 to 6.66 | 1.21 | 0.15 | 0.912 | Li 43% |
| 154 | 6.62 to 6.72 | 1.26 | 0.17 | 0.910 | Li 48% |
| 155 | 6.66 to 6.78 | 1.23 | 0.12 | 0.909 | Li 47% |
| 156 | 6.73 to 6.82 | 1.16 | 0.11 | 0.907 | Li 46% |
| 157 | 6.81 to 6.91 | 1.07 | 0.13 | 0.906 | Li 41% |
| 158 | 6.87 to 6.98 | 1.12 | 0.15 | 0.904 | Li 46% |
| 159 | 6.95 to 7.09 | 1.19 | 0.13 | 0.902 | Li 53% |
| 160 | 7.00 to 7.17 | 1.22 | 0.14 | 0.900 | Li 56% |
| 161 | 7.08 to 7.22 | 1.27 | 0.10 | 0.898 | Li 60% |
| 162 | 7.13 to 7.28 | 1.34 | 0.11 | 0.896 | Li 66% |
| 163 | 7.23 to 7.35 | 1.30 | 0.08 | 0.894 | Li 65% |
| 164 | 7.30 to 7.49 | 1.29 | 0.09 | 0.892 | Li 67% |
| 165 | 7.36 to 7.56 | 1.25 | 0.08 | 0.889 | Li 66% |
| 166 | 7.43 to 7.72 | 1.24 | 0.07 | 0.887 | Li 67% |
| 167 | 7.56 to 7.81 | 1.19 | 0.06 | 0.884 | Li 66% |
| 168 | 7.66 to 7.91 | 1.19 | 0.06 | 0.879 | Li 67% |
| 169 | 7.85 to 7.96 | 1.14 | 0.07 | 0.877 | Li 66% |
| 170 | 7.92 to 8.06 | 1.13 | 0.05 | 0.874 | Li 66% |
| 171 | 8.01 to 8.16 | 1.12 | 0.07 | 0.872 | Li 67% |
| 172 | 8.04 to 8.21 | 1.12 | 0.06 | 0.870 | Li 68% |
| 173 | 8.13 to 8.29 | 1.10 | 0.06 | 0.868 | Li 68% |
| 174 | 8.17 to 8.36 | 1.07 | 0.05 | 0.866 | Li 67% |
| 175 | 8.24 to 8.42 | 1.04 | 0.06 | 0.864 | Li 67% |
| 176 | 8.29 to 8.49 | 1.03 | 0.06 | 0.862 | Li 68% |
| 177 | 8.37 to 8.57 | 1.03 | 0.06 | 0.860 | Li 69% |
| 178 | 8.44 to 8.62 | 1.03 | 0.06 | 0.858 | Li 71% |
| 179 | 8.51 to 8.70 | 1.03 | 0.04 | 0.856 | Li 73% |
| 180 | 8.54 to 8.74 | 1.06 | 0.05 | 0.855 | Li 75% |
| 181 | 8.63 to 8.78 | 1.04 | 0.04 | 0.853 | Li 75% |
| 182 | 8.71 to 8.85 | 1.05 | 0.03 | 0.851 | Li 76% |
| 183 | 8.79 to 8.93 | 1.03 | 0.04 | 0.848 | Li 76% |
| 184 | 8.86 to 9.02 | 1.03 | 0.04 | 0.846 | Li 78% |
| 185 | 8.91 to 9.11 | 1.00 | 0.04 | 0.844 | Li 79% |
| 186 | 8.94 to 9.34 | 0.99 | 0.04 | 0.840 | Li 79% |
| 187 | 9.09 to 9.41 | 0.99 | 0.06 | 0.837 | Li 82% |
| 188 | 9.23 to 9.48 | 1.00 | 0.04 | 0.833 | Li 86% |
| 189 | 9.34 to 9.69 | 0.94 | 0.02 | 0.828 | Li 90% |

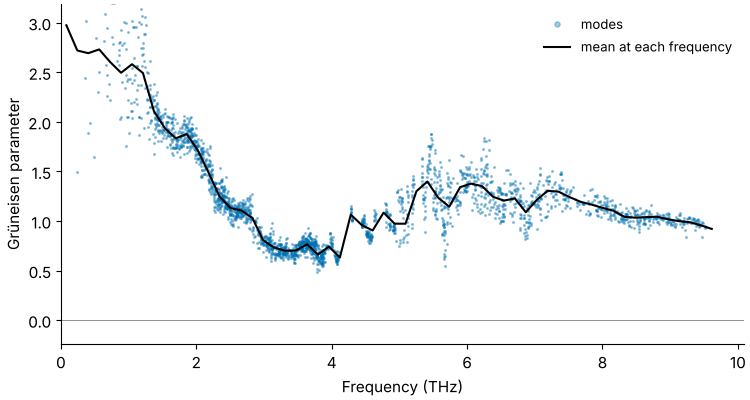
The volume Grüneisen parameters of 2,500 modes of S111 picked at random from the mesh, of which 11 lie outside the plot. A positive one softens as the crystal swells. Modes with a negative one hold 0.0% of the heat capacity at 300 K.

#### Expansion to first order

Warming at a fixed cell builds up a thermal pressure, positive in compression, whose slope with temperature is Σ c·γᵢ/V over the modes, where c is a mode's heat capacity. Letting the cell yield turns that into α = S·Σ c·γ/V. At 300 K, Cv = 2.8566 k per atom and V = 25.220 Å³ per atom, so Cv/V = 1.5638 MPa/K.

| Direction | γ, weighted by heat capacity | Thermal pressure's slope (MPa/K) | α (10⁻⁶/K) |
| --- | --- | --- | --- |
| xx | 1.203 | 1.882 | 33.82 |
| yy | 1.375 | 2.150 | 32.51 |
| zz | 1.121 | 1.753 | 32.30 |
| yz | 0.064 | 0.099 | −2.97 |
| xz | 0.264 | 0.413 | −8.92 |
| xy | −0.020 | −0.032 | −1.11 |

The first three add up to a volume coefficient of 98.6×10⁻⁶/K, and the shears are engineering strains. The tensor's principal values are 28.0, 32.9, 37.6×10⁻⁶/K. Zero-point motion alone swells the static cell by 0.92% in volume. The heat capacity at constant pressure adds T·V·α·C·α, which is 0.1020 k per atom at 300 K.

| T (K) | γ = αBV/Cv | α along a (10⁻⁶/K) | along b | along c | α volume | Volume over the static one (%) | Cp (J/(K mol of atoms)) |
| --- | --- | --- | --- | --- | --- | --- | --- |
| 30 | 1.667 | 11.83 | 7.97 | 13.88 | 30.75 | 0.954 | 4.945 |
| 40 | 1.468 | 15.53 | 11.39 | 17.92 | 41.48 | 0.990 | 7.583 |
| 50 | 1.357 | 18.45 | 14.28 | 21.08 | 50.24 | 1.036 | 9.945 |
| 75 | 1.230 | 23.66 | 19.96 | 26.46 | 66.45 | 1.184 | 14.559 |
| 100 | 1.178 | 27.01 | 23.98 | 29.63 | 77.07 | 1.364 | 17.677 |
| 125 | 1.153 | 29.21 | 26.74 | 31.57 | 84.03 | 1.566 | 19.767 |
| 150 | 1.138 | 30.68 | 28.63 | 32.80 | 88.68 | 1.782 | 21.197 |
| 200 | 1.123 | 32.39 | 30.90 | 34.20 | 94.11 | 2.241 | 22.948 |
| 250 | 1.116 | 33.30 | 32.11 | 34.91 | 96.97 | 2.719 | 23.949 |
| 300 | 1.112 | 33.82 | 32.81 | 35.32 | 98.63 | 3.209 | 24.599 |
| 350 | 1.109 | 34.15 | 33.26 | 35.57 | 99.67 | 3.705 | 25.066 |
| 400 | 1.108 | 34.37 | 33.55 | 35.74 | 100.36 | 4.205 | 25.430 |
| 450 | 1.107 | 34.52 | 33.76 | 35.86 | 100.84 | 4.708 | 25.731 |
| 500 | 1.106 | 34.63 | 33.91 | 35.94 | 101.19 | 5.213 | 25.992 |

Under 30 K the mesh is too coarse for the few modes that count. By 600 K the strain from warming has passed 1.7% in the mean or 3% in one direction, and a theory of first order gives no value.

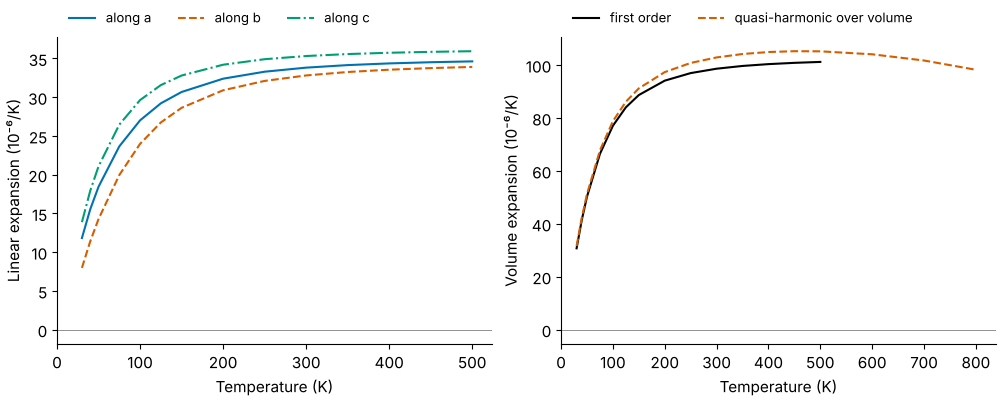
The coefficients of thermal expansion of S111, along the conventional cell's axes to first order (left) and of its volume (right). The first-order curves end before the strain from warming passes 1.7% in the mean or 3% in one direction. The quasi-harmonic curve ends where its least free energy leaves the volumes in the fit, or at 1,000 K.

#### The quasi-harmonic approximation over volume

At each of these volumes the cell's shape and the atoms were relaxed in the static potential, and the phonons were calculated again. Energies are in meV per atom, the static one being measured from the static minimum.

| Change (%) | Volume (Å³/atom) | Static energy | Static pressure (GPa) | Lowest mode (THz) | Mean (THz) | Phonons' free energy at 0 K | 300 K | 600 K | 900 K | In the fit |
| --- | --- | --- | --- | --- | --- | --- | --- | --- | --- | --- |
| −3.5 | 24.337 | 1.91 | 0.732 | 0.14 | 4.445 | 27.58 | −36.77 | −184.18 | −371.48 | yes |
| −2.0 | 24.715 | 0.59 | 0.389 | 0.14 | 4.374 | 27.13 | −38.23 | −186.99 | −375.68 | yes |
| −1.0 | 24.968 | 0.14 | 0.185 | 0.13 | 4.330 | 26.86 | −39.16 | −188.80 | −378.37 | yes |
| 0.0 | 25.220 | 0.00 | 0.000 | 0.12 | 4.287 | 26.60 | −40.06 | −190.55 | −380.99 | yes |
| 1.0 | 25.472 | 0.13 | −0.167 | 0.12 | 4.247 | 26.35 | −40.94 | −192.26 | −383.52 | yes |
| 2.0 | 25.724 | 0.52 | −0.318 | 0.11 | 4.210 | 26.12 | −41.78 | −193.88 | −385.95 | yes |
| 3.5 | 26.102 | 1.51 | −0.515 | 0.10 | 4.158 | 25.79 | −42.98 | −196.22 | −389.45 | yes |
| 5.0 | 26.481 | 2.92 | −0.678 | 0.09 | 4.111 | 25.50 | −44.09 | −198.38 | −392.66 | yes |
| 7.0 | 26.985 | 5.34 | −0.849 | 0.08 | 4.056 | 25.16 | −45.47 | −201.07 | −396.68 | yes |
| 9.5 | 27.616 | 8.99 | −0.992 | 0.06 | 4.003 | 24.83 | −46.93 | −203.93 | −400.95 | yes |

The static energy is fitted by a third-order Birch–Murnaghan curve, which gives the calculated pressures within 0.01 GPa, and the phonons' free energy by a parabola, which misses it at 300 K by at most 0.025 meV per atom. Their sum F is least at the equilibrium volume. There B = V·∂²F/∂V², α = (∂s/∂V)/B with s the entropy, and Cp = Cv + T·V·B·α².

| T (K) | Volume (Å³/atom) | B (GPa) | α volume (10⁻⁶/K) | The same to first order | Cp (J/(K mol of atoms)) |
| --- | --- | --- | --- | --- | --- |
| 0 | 25.4469 | 17.1 | 0.0 | 0.0 | 0.000 |
| 50 | 25.4780 | 16.9 | 51.2 | 50.2 | 10.053 |
| 75 | 25.5157 | 16.7 | 67.8 | 66.5 | 14.677 |
| 100 | 25.5633 | 16.5 | 78.8 | 77.1 | 17.788 |
| 125 | 25.6157 | 16.3 | 86.1 | 84.0 | 19.862 |
| 150 | 25.6731 | 16.0 | 91.2 | 88.7 | 21.273 |
| 200 | 25.7944 | 15.6 | 97.3 | 94.1 | 22.982 |
| 250 | 25.9231 | 15.2 | 100.8 | 97.0 | 23.942 |
| 300 | 26.0551 | 14.8 | 102.9 | 98.6 | 24.549 |
| 350 | 26.1903 | 14.4 | 104.2 | 99.7 | 24.969 |
| 400 | 26.3280 | 14.0 | 104.9 | 100.4 | 25.282 |
| 450 | 26.4665 | 13.7 | 105.2 | 100.8 | 25.525 |
| 500 | 26.6067 | 13.4 | 105.2 | 101.2 | 25.721 |
| 600 | 26.8862 | 12.9 | 104.1 | none | 26.014 |
| 700 | 27.1649 | 12.4 | 101.7 | none | 26.211 |
| 800 | 27.4378 | 12.1 | 98.2 | none | 26.334 |

By 900 K the least free energy has left the volumes in the fit, and no value is given.

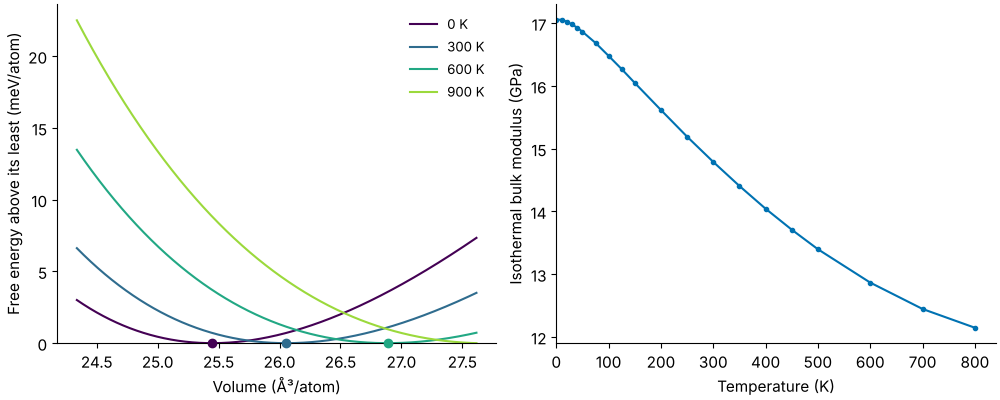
The fitted quasi-harmonic free energy of S111 against volume, each curve measured from its own lowest value, with a dot on each minimum that lies inside the range (left). The bulk modulus is the curvature at the minimum (right).

#### Error bars

The first-order calculation was repeated with a supercell of 126 atoms, a mesh of 6×4×4 and strains of ±1.0%. Its lowest mode is 0.14 THz. At 300 K the two runs give the following.

| Run | α along a (10⁻⁶/K) | along b | along c | α volume | γ = αBV/Cv | Static B (GPa) | Cp (J/(K mol of atoms)) | Entropy (J/(K mol of atoms)) |
| --- | --- | --- | --- | --- | --- | --- | --- | --- |
| Main | 33.82 | 32.81 | 35.32 | 98.63 | 1.11 | 17.63 | 24.60 | 39.07 |
| Repeated | 34.40 | 33.39 | 35.57 | 99.56 | 1.12 | 17.67 | 24.61 | 39.12 |

The fit over volume was repeated without an outer volume.

| Fit | B (GPa) | α volume (10⁻⁶/K) |
| --- | --- | --- |
| All volumes | 14.79 | 102.89 |
| Without the smallest | 14.88 | 102.48 |
| Without the largest | 14.74 | 103.82 |

| Value | Source | Arithmetic | Change |
| --- | --- | --- | --- |
| Volume expansion, first order (10⁻⁶/K) | supercell, mesh and strain | 99.56 − 98.63 | 0.93 |
| Volume expansion, first order (10⁻⁶/K) | the two theories | 102.89 − 98.63 | 4.26 |
| Volume expansion, quasi-harmonic over volume (10⁻⁶/K) | the two theories | 98.63 − 102.89 | −4.26 |
| Volume expansion, quasi-harmonic over volume (10⁻⁶/K) | the fit's range | 103.82 − 102.89 | 0.93 |
| Grüneisen parameter, αBV/Cv | supercell, mesh and strain | 1.12 − 1.11 | 0.01 |
| Grüneisen parameter, αBV/Cv | the two theories | 4.26 × 0.0113, which is BV/Cv in 10⁶ K | 0.05 |
| Cp (J/(K mol of atoms)) | supercell, mesh and strain | 24.61 − 24.60 | 0.01 |
| Cp (J/(K mol of atoms)) | the expansion's bar | 2 × 4.36/98.63 × 0.85, which is Cp − Cv | 0.08 |
| Vibrational entropy (J/(K mol of atoms)) | supercell, mesh and strain | 39.12 − 39.07 | 0.05 |
| Static bulk modulus (GPa) | supercell, mesh and strain | 17.67 − 17.63 | 0.04 |
| Bulk modulus, quasi-harmonic over volume (GPa) | the fit's range | 14.88 − 14.79 | 0.09 |

A value's bar is the root of the sum of the squares of its changes, and at least one in the last place that is printed.

### The polymorph's values

| At 300 K | Value | Error bar | The bar covers |
| --- | --- | --- | --- |
| Volume expansion, first order (10⁻⁶/K) | 98.6 | ±4.4 | supercell, mesh and strain; the two theories |
| Volume expansion, quasi-harmonic over volume (10⁻⁶/K) | 102.9 | ±4.4 | the two theories; the fit's range |
| Grüneisen parameter, αBV/Cv | 1.11 | ±0.05 | supercell, mesh and strain; the two theories |
| Cp (J/(K mol of atoms)) | 24.60 | ±0.08 | supercell, mesh and strain; the expansion's bar |
| Vibrational entropy (J/(K mol of atoms)) | 39.07 | ±0.05 | supercell, mesh and strain |
| Static bulk modulus (GPa) | 17.6 | ±0.1 | supercell, mesh and strain |
| Bulk modulus, quasi-harmonic over volume (GPa) | 14.8 | ±0.1 | the fit's range |
| Cp (J/(g K)) | 0.375 | ±0.001 | supercell, mesh and strain; the expansion's bar |
| Debye temperature of the hot limit, from the mean square frequency (K) | 302 | not calculated | nothing |

The linear expansion of S111 at 300 K, to first order and in 10⁻⁶/K, is:

| Run | Along a | Along b | Along c | Least principal value | Middle | Greatest |
| --- | --- | --- | --- | --- | --- | --- |
| Main | 33.8 | 32.8 | 35.3 | 28.0 | 32.9 | 37.6 |
| Repeated with other settings | 34.4 | 33.4 | 35.6 | 27.5 | 33.4 | 38.6 |

As a test, six supercells were drawn from the harmonic phonons' own distribution of displacements, with zero-point motion. This is the rms force that the harmonic constants miss in them, as a share of the whole, at the first of 100, 300 and 600 K where it passes 40%. A large share need not shift an element's mean frequency much.

| T (K) | All atoms of S111 | Li | Fe | Br | Sn |
| --- | --- | --- | --- | --- | --- |
| 300 | 33% | 48% | 32% | 32% | 22% |
| 600 | 45% | 62% | 45% | 43% | 34% |

No bar covers anharmonicity beyond the quasi-harmonic level or the functional's error. The potential has no spins, so magnetic order, its heat capacity and its coupling to the lattice are left out. In S111 45% of the rms force at 600 K isn't harmonic, so its values at that temperature and above are rough. For Li in S111 48% of the rms force isn't harmonic at 300 K, so that element's motion is rough from there. No separate long-range electric term is added to the phonons, so the splitting of longitudinal from transverse optical modes is missing at Γ and rough near it. Values above room temperature assume that the phase survives.

## Inelastic neutron scattering of polymorph S111

The phonons here are calculated in the learned interatomic potential that was used for the structure search.

A neutron that creates a phonon loses that phonon's energy, so the scattering at each momentum transfer Q maps the spectrum. For one mode of angular frequency ω and eigenvector e, the strength is |Σ b·exp(−Q·U·Q/2)·(Q·e)/√m|²·(n + 1)·ħ/(2ω). Σ runs over the primitive cell's N atoms, b is the natural element's coherent scattering length in pymatgen's table, U the atom's mean square displacement, m its mass and n the mode's occupation. The dynamical matrix is taken at Q with the atoms' positions in its phases, so e already holds the phase factor through which the atoms interfere. S(Q, E) is the sum of the strengths in an energy bin, averaged over the directions of Q, and divided by N and by the bin's width. Modes under 0.1 THz are left out.

### Polymorph S111

The phonons are the learned potential's, from a supercell of 252 atoms. In each of 40 shells of Q, 0.25 1/Å thick, 100 vectors were drawn at random. The table gives S(Q, E) in thousandths of fm² per meV and atom, averaged over ranges of Q in 1/Å. Empty rows are skipped. Below the optical modes the scattering comes from few of the vectors, and is the least sure. Warming fills the low modes, but its thermal factor also weakens every one-phonon line, so the warm spectrum can lie under the cold one at high energies.

| Energy (meV) | 20 K, Q 0 to 2 | 20 K, Q 2 to 4 | 20 K, Q 4 to 6 | 20 K, Q 6 to 8 | 20 K, Q 8 to 10 | 300 K, Q 2 to 10 |
| --- | --- | --- | --- | --- | --- | --- |
| 0.0 to 1.0 | 1.3 | 14.9 | 17.9 | 29.5 | 60.2 | 162.7 |
| 1.0 to 2.1 | 2.2 | 33.5 | 46.5 | 107.9 | 186.1 | 417.9 |
| 2.1 to 3.1 | 3.5 | 43.6 | 69.0 | 162.4 | 258.8 | 484.0 |
| 3.1 to 4.2 | 4.4 | 54.1 | 134.2 | 252.9 | 382.0 | 611.5 |
| 4.2 to 5.2 | 7.1 | 70.0 | 187.7 | 319.3 | 538.2 | 676.2 |
| 5.2 to 6.2 | 8.6 | 72.3 | 188.2 | 311.2 | 465.4 | 561.7 |
| 6.2 to 7.3 | 6.5 | 61.9 | 147.3 | 290.6 | 391.7 | 419.5 |
| 7.3 to 8.3 | 9.7 | 78.2 | 194.2 | 335.2 | 542.2 | 467.8 |
| 8.3 to 9.4 | 7.7 | 58.9 | 139.9 | 263.6 | 376.5 | 312.0 |
| 9.4 to 10.4 | 9.8 | 76.5 | 184.2 | 335.3 | 485.7 | 370.7 |
| 10.4 to 11.5 | 8.5 | 60.8 | 153.9 | 271.0 | 380.1 | 278.2 |
| 11.5 to 12.5 | 4.5 | 36.5 | 95.4 | 155.1 | 228.6 | 157.3 |
| 12.5 to 13.5 | 5.5 | 44.7 | 114.3 | 209.8 | 315.0 | 191.1 |
| 13.5 to 14.6 | 5.7 | 43.2 | 117.1 | 203.7 | 316.5 | 180.5 |
| 14.6 to 15.6 | 6.6 | 51.3 | 138.9 | 251.1 | 380.6 | 205.8 |
| 15.6 to 16.7 | 2.9 | 27.4 | 74.2 | 127.2 | 193.6 | 106.3 |
| 16.7 to 17.7 | 0.8 | 7.7 | 19.4 | 35.3 | 56.2 | 29.1 |
| 17.7 to 18.7 | 1.5 | 11.6 | 32.2 | 57.9 | 85.4 | 43.5 |
| 18.7 to 19.8 | 1.6 | 9.8 | 25.2 | 46.3 | 71.9 | 34.4 |
| 19.8 to 20.8 | 3.0 | 14.5 | 38.7 | 70.1 | 110.9 | 51.1 |
| 20.8 to 21.9 | 1.8 | 8.7 | 21.7 | 43.1 | 62.5 | 27.9 |
| 21.9 to 22.9 | 3.0 | 14.4 | 36.4 | 68.7 | 105.2 | 42.9 |
| 22.9 to 24.0 | 3.5 | 17.5 | 45.4 | 83.9 | 129.6 | 52.2 |
| 24.0 to 25.0 | 2.4 | 12.0 | 29.5 | 55.2 | 81.8 | 32.8 |
| 25.0 to 26.0 | 2.6 | 13.3 | 33.8 | 62.9 | 90.8 | 35.4 |
| 26.0 to 27.1 | 2.3 | 11.9 | 29.6 | 52.7 | 79.6 | 30.2 |
| 27.1 to 28.1 | 1.9 | 9.7 | 24.8 | 46.2 | 64.4 | 24.5 |
| 28.1 to 29.2 | 1.5 | 7.3 | 19.9 | 36.4 | 49.3 | 18.6 |
| 29.2 to 30.2 | 1.4 | 7.6 | 19.5 | 34.1 | 45.0 | 16.9 |
| 30.2 to 31.2 | 0.8 | 5.3 | 14.0 | 24.7 | 30.9 | 11.6 |
| 31.2 to 32.3 | 0.6 | 3.1 | 9.7 | 15.7 | 20.6 | 7.4 |
| 32.3 to 33.3 | 1.0 | 6.2 | 15.7 | 25.6 | 33.9 | 12.5 |
| 33.3 to 34.4 | 1.2 | 7.5 | 18.4 | 29.0 | 41.6 | 14.6 |
| 34.4 to 35.4 | 1.1 | 6.3 | 17.7 | 26.9 | 39.4 | 13.2 |
| 35.4 to 36.5 | 1.0 | 6.2 | 14.8 | 25.7 | 32.4 | 11.4 |
| 36.5 to 37.5 | 0.7 | 4.8 | 11.5 | 19.4 | 24.7 | 8.5 |
| 37.5 to 38.5 | 0.5 | 3.0 | 6.9 | 11.1 | 15.9 | 4.9 |
| 38.5 to 39.6 | 0.4 | 1.8 | 4.4 | 7.3 | 8.6 | 3.0 |
| 39.6 to 40.6 | 0.0 | 0.3 | 0.7 | 0.8 | 1.2 | 0.4 |

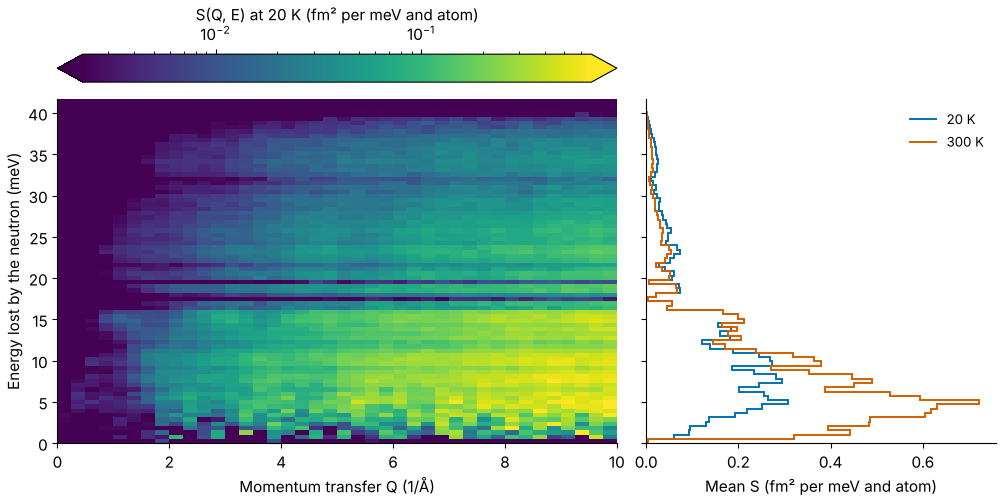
The coherent one-phonon scattering by a powder of S111 at 20 K (left, on a logarithmic scale), and its mean over Q from 2 to 10 1/Å at two temperatures (right). The speckle comes from sampling 100 vectors in each shell of Q.

These are the peaks of the mean spectrum at 20 K. A peak is a bin, 0.52 meV wide, that stands over three combined standard errors above the dip between it and any higher one. The search starts after the first bin that lies wholly above 0.1 THz, and at most the ten highest are listed.

| Energy (meV) | THz | S (fm² per meV and atom) | Standard error of S over ten batches of directions |
| --- | --- | --- | --- |
| 4.9 | 1.20 | 0.3067 | ±0.0151 |
| 7.6 | 1.83 | 0.2935 | ±0.0078 |
| 9.6 | 2.33 | 0.2720 | ±0.0031 |
| 12.8 | 3.08 | 0.1818 | ±0.0023 |
| 13.8 | 3.34 | 0.1840 | ±0.0018 |
| 14.8 | 3.59 | 0.2115 | ±0.0048 |
| 16.9 | 4.09 | 0.0562 | ±0.0016 |
| 18.5 | 4.47 | 0.0723 | ±0.0017 |
| 20.6 | 4.97 | 0.0606 | ±0.0011 |
| 23.2 | 5.60 | 0.0725 | ±0.0016 |

### Limits

As a test, six supercells were drawn from the harmonic phonons' own distribution of displacements, with zero-point motion. This is the rms force that the harmonic constants miss in them, as a share of the whole, at the first of 100, 300 and 600 K where it passes 40%. A large share need not shift an element's mean frequency much.

| T (K) | All atoms of S111 | Li | Fe | Br | Sn |
| --- | --- | --- | --- | --- | --- |
| 300 | 33% | 48% | 32% | 32% | 22% |
| 600 | 45% | 62% | 45% | 43% | 34% |

The bars cover the sampling alone. Incoherent scattering, absorption, scattering by several phonons and the modes' widths are left out, as is which Q and E an instrument can reach. In S111 45% of the rms force at 600 K isn't harmonic, so its values at that temperature and above are rough. For Li in S111 48% of the rms force isn't harmonic at 300 K, so that element's motion is rough from there. No separate long-range electric term is added to the phonons, so the splitting of longitudinal from transverse optical modes is missing at Γ and rough near it. The potential has no spins, and magnetic scattering is left out.

## Powder patterns and thermal motion of polymorph S111

DFT here is VASP in r²SCAN+rVV10.

The phonons here are calculated in the learned interatomic potential that was used for the structure search.

A powder pattern is how a laboratory would recognise the phase. The lines' places follow from the cell by Bragg's law, λ = 2d sin θ, and their strengths from the structure factor F = Σ f·exp(−2π² g·U·g)·exp(2πi g·r), summed over the atoms. Here g is the reciprocal vector of length 1/d, r an atom's place, U its tensor of mean square displacements, and f its scattering strength. For X-rays f starts at the atomic number and falls with sin θ/λ, and for neutrons it's a fixed length, which doesn't grow with the atomic number. Both come from standard tables for neutral, natural atoms. The wavelength is set to λ = 1.5406 Å (copper Kα₁) throughout.

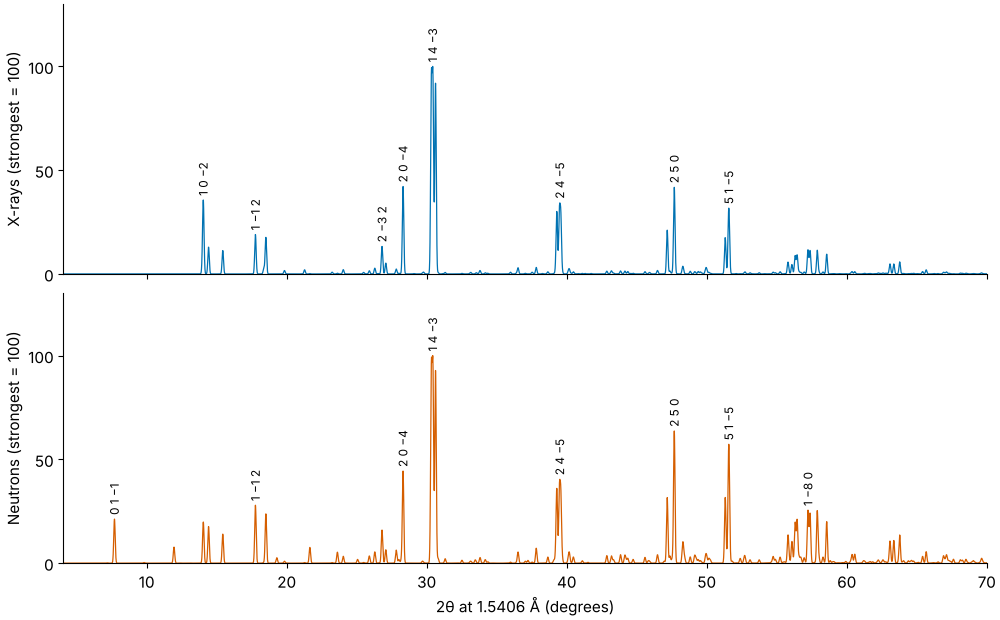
The calculated powder pattern of S111, for X-rays (top) and neutrons (bottom). Lines are given a full width of 0.12°, and some strong peaks are labelled, in the conventional cell of S111, by the reflection that adds the most at their top.

### Polymorph S111

DFT's static cell, in P1, has a = 9.793, b = 13.723 and c = 14.060 Å, with α = 109.6°, β = 104.5° and γ = 102.9°. The thermal strain comes from the learned potential's phonons in twelve strained cells. To first order it is the elastic compliance times Σ E·γ/V, where E is a mode's energy with its zero-point part, γ its Grüneisen tensor and V the volume. At 300 K that gives 1.09%, 1.09% and 1.12% along a, b and c. The cell then has a = 9.901, b = 13.872 and c = 14.218 Å, with α = 109.6°, β = 104.6° and γ = 102.9°, which is 3.2% larger in volume. The fractional coordinates are left as DFT's.

#### Thermal motion

An atom of mass m has U = Σ E·e·e*/(m·ω²), averaged over the mesh's wave vectors and summed over the branches, where E is a mode's energy with its zero-point part and e the atom's part of its eigenvector. These come from the learned potential's harmonic phonons, on a mesh of 8×6×6. A finite mesh misses a little of the longest waves' motion. At 300 K the distinct sites have the following, in Å², with B = 8π²U for the mean.

| Element and Wyckoff letter | x | y | z | Least U | Middle | Greatest | Mean U | B |
| --- | --- | --- | --- | --- | --- | --- | --- | --- |
| Li a | 0.5376 | 0.3747 | 0.0344 | 0.0268 | 0.0307 | 0.0376 | 0.0317 | 2.51 |
| Li a | 0.1176 | 0.9555 | 0.3073 | 0.0249 | 0.0273 | 0.0453 | 0.0325 | 2.57 |
| Li a | 0.6650 | 0.3344 | 0.8341 | 0.0322 | 0.0432 | 0.0470 | 0.0408 | 3.22 |
| Li a | 0.4023 | 0.2366 | 0.4492 | 0.0254 | 0.0284 | 0.0484 | 0.0341 | 2.69 |
| Li a | 0.2189 | 0.7108 | 0.3598 | 0.0250 | 0.0273 | 0.0454 | 0.0326 | 2.57 |
| Li a | 0.7941 | 0.2876 | 0.6331 | 0.0257 | 0.0295 | 0.0379 | 0.0310 | 2.45 |
| Li a | 0.9325 | 0.4270 | 0.2162 | 0.0253 | 0.0286 | 0.0483 | 0.0341 | 2.69 |
| Li a | 0.0727 | 0.5767 | 0.7868 | 0.0259 | 0.0291 | 0.0488 | 0.0346 | 2.73 |
| Li a | 0.8946 | 0.0442 | 0.6957 | 0.0251 | 0.0298 | 0.0446 | 0.0332 | 2.62 |
| Li a | 0.4455 | 0.6249 | 0.9760 | 0.0251 | 0.0270 | 0.0442 | 0.0321 | 2.54 |
| Li a | 0.5999 | 0.7621 | 0.5524 | 0.0258 | 0.0292 | 0.0494 | 0.0348 | 2.75 |
| Li a | 0.7373 | 0.9054 | 0.1155 | 0.0261 | 0.0290 | 0.0496 | 0.0349 | 2.76 |
| Fe a | 0.0255 | 0.1802 | 0.2609 | 0.0130 | 0.0149 | 0.0232 | 0.0170 | 1.34 |
| Fe a | 0.6267 | 0.1473 | 0.0688 | 0.0134 | 0.0158 | 0.0218 | 0.0170 | 1.34 |
| Fe a | 0.7022 | 0.5216 | 0.5992 | 0.0130 | 0.0150 | 0.0228 | 0.0170 | 1.34 |
| Fe a | 0.3075 | 0.4836 | 0.4043 | 0.0128 | 0.0148 | 0.0229 | 0.0168 | 1.33 |
| Fe a | 0.3594 | 0.8522 | 0.9289 | 0.0133 | 0.0157 | 0.0226 | 0.0172 | 1.36 |
| Fe a | 0.9841 | 0.8263 | 0.7396 | 0.0145 | 0.0155 | 0.0229 | 0.0176 | 1.39 |
| Br a | 0.3857 | 0.2464 | 0.8226 | 0.0138 | 0.0187 | 0.0257 | 0.0194 | 1.53 |
| Br a | 0.2886 | 0.0840 | 0.5154 | 0.0141 | 0.0184 | 0.0217 | 0.0180 | 1.43 |
| Br a | 0.4862 | 0.0077 | 0.8792 | 0.0139 | 0.0153 | 0.0276 | 0.0189 | 1.49 |
| Br a | 0.1835 | 0.3250 | 0.4562 | 0.0135 | 0.0148 | 0.0213 | 0.0165 | 1.30 |
| Br a | 0.5775 | 0.3799 | 0.6582 | 0.0140 | 0.0169 | 0.0220 | 0.0176 | 1.39 |
| Br a | 0.0919 | 0.9468 | 0.6693 | 0.0166 | 0.0215 | 0.0282 | 0.0221 | 1.75 |
| Br a | 0.0132 | 0.2012 | 0.6317 | 0.0130 | 0.0205 | 0.0214 | 0.0183 | 1.45 |
| Br a | 0.2830 | 0.4795 | 0.7728 | 0.0138 | 0.0192 | 0.0217 | 0.0182 | 1.44 |
| Br a | 0.3857 | 0.8537 | 0.5646 | 0.0139 | 0.0194 | 0.0215 | 0.0183 | 1.44 |
| Br a | 0.2283 | 0.1059 | 0.2425 | 0.0162 | 0.0188 | 0.0223 | 0.0191 | 1.51 |
| Br a | 0.4406 | 0.2275 | 0.0987 | 0.0172 | 0.0207 | 0.0291 | 0.0223 | 1.76 |
| Br a | 0.8093 | 0.2662 | 0.2680 | 0.0140 | 0.0159 | 0.0198 | 0.0166 | 1.31 |
| Br a | 0.8617 | 0.0680 | 0.0640 | 0.0138 | 0.0175 | 0.0206 | 0.0173 | 1.37 |
| Br a | 0.6649 | 0.1328 | 0.7035 | 0.0124 | 0.0180 | 0.0235 | 0.0180 | 1.42 |
| Br a | 0.0474 | 0.5817 | 0.1517 | 0.0140 | 0.0185 | 0.0217 | 0.0181 | 1.43 |
| Br a | 0.9518 | 0.4195 | 0.8462 | 0.0135 | 0.0171 | 0.0212 | 0.0173 | 1.36 |
| Br a | 0.1542 | 0.3411 | 0.2108 | 0.0134 | 0.0149 | 0.0212 | 0.0165 | 1.30 |
| Br a | 0.8494 | 0.6584 | 0.7906 | 0.0135 | 0.0167 | 0.0215 | 0.0173 | 1.36 |
| Br a | 0.2425 | 0.7182 | 0.9923 | 0.0150 | 0.0198 | 0.0222 | 0.0190 | 1.50 |
| Br a | 0.7565 | 0.2857 | 0.0089 | 0.0140 | 0.0167 | 0.0213 | 0.0174 | 1.37 |
| Br a | 0.6704 | 0.5345 | 0.9644 | 0.0124 | 0.0180 | 0.0246 | 0.0184 | 1.45 |
| Br a | 0.9508 | 0.8124 | 0.1032 | 0.0141 | 0.0195 | 0.0215 | 0.0184 | 1.45 |
| Br a | 0.0493 | 0.1870 | 0.8961 | 0.0140 | 0.0208 | 0.0278 | 0.0209 | 1.65 |
| Br a | 0.8981 | 0.4417 | 0.5757 | 0.0161 | 0.0188 | 0.0219 | 0.0189 | 1.49 |
| Br a | 0.1077 | 0.5598 | 0.4250 | 0.0161 | 0.0188 | 0.0219 | 0.0189 | 1.49 |
| Br a | 0.4744 | 0.5982 | 0.6043 | 0.0136 | 0.0163 | 0.0203 | 0.0167 | 1.32 |
| Br a | 0.5299 | 0.4005 | 0.4009 | 0.0134 | 0.0159 | 0.0198 | 0.0164 | 1.29 |
| Br a | 0.3234 | 0.4661 | 0.0366 | 0.0132 | 0.0204 | 0.0213 | 0.0183 | 1.45 |
| Br a | 0.7162 | 0.9178 | 0.4874 | 0.0141 | 0.0187 | 0.0220 | 0.0183 | 1.44 |
| Br a | 0.6209 | 0.7496 | 0.1818 | 0.0141 | 0.0185 | 0.0222 | 0.0183 | 1.44 |
| Br a | 0.8181 | 0.6737 | 0.5441 | 0.0136 | 0.0150 | 0.0213 | 0.0166 | 1.31 |
| Br a | 0.5171 | 0.9925 | 0.1255 | 0.0135 | 0.0149 | 0.0218 | 0.0167 | 1.32 |
| Br a | 0.9092 | 0.0491 | 0.3246 | 0.0146 | 0.0195 | 0.0224 | 0.0189 | 1.49 |
| Br a | 0.4275 | 0.6166 | 0.3440 | 0.0145 | 0.0194 | 0.0224 | 0.0188 | 1.48 |
| Br a | 0.3415 | 0.8667 | 0.2972 | 0.0127 | 0.0206 | 0.0224 | 0.0186 | 1.47 |
| Br a | 0.6189 | 0.1468 | 0.4358 | 0.0138 | 0.0191 | 0.0212 | 0.0180 | 1.42 |
| Br a | 0.7174 | 0.5192 | 0.2314 | 0.0139 | 0.0194 | 0.0213 | 0.0182 | 1.44 |
| Br a | 0.5599 | 0.7731 | 0.9100 | 0.0162 | 0.0194 | 0.0223 | 0.0193 | 1.52 |
| Br a | 0.7762 | 0.8937 | 0.7586 | 0.0163 | 0.0193 | 0.0222 | 0.0193 | 1.52 |
| Br a | 0.1421 | 0.9326 | 0.9351 | 0.0146 | 0.0165 | 0.0265 | 0.0192 | 1.51 |
| Br a | 0.1954 | 0.7333 | 0.7300 | 0.0138 | 0.0167 | 0.0206 | 0.0170 | 1.34 |
| Br a | 0.9951 | 0.7991 | 0.3706 | 0.0127 | 0.0207 | 0.0226 | 0.0186 | 1.47 |
| Sn a | 0.4999 | 0.9987 | 0.4981 | 0.0112 | 0.0128 | 0.0174 | 0.0138 | 1.09 |
| Sn a | 0.1702 | 0.3293 | 0.8351 | 0.0111 | 0.0138 | 0.0168 | 0.0139 | 1.10 |
| Sn a | 0.8365 | 0.6675 | 0.1699 | 0.0114 | 0.0127 | 0.0174 | 0.0138 | 1.09 |

| T (K) | Mean U of Li | Mean U of Fe | Mean U of Br | Mean U of Sn |
| --- | --- | --- | --- | --- |
| 0 | 0.0113 | 0.0026 | 0.0025 | 0.0016 |
| 100 | 0.0156 | 0.0063 | 0.0065 | 0.0049 |
| 200 | 0.0241 | 0.0116 | 0.0123 | 0.0093 |
| 300 | 0.0339 | 0.0171 | 0.0183 | 0.0138 |
| 400 | 0.0441 | 0.0227 | 0.0243 | 0.0184 |
| 600 | 0.0649 | 0.0339 | 0.0364 | 0.0275 |
| 900 | 0.0966 | 0.0507 | 0.0545 | 0.0412 |

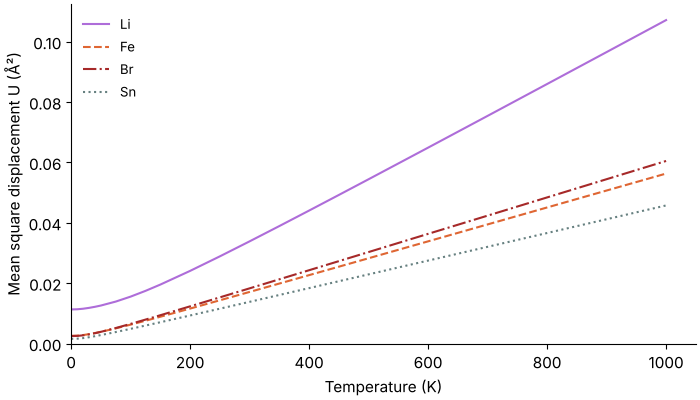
The harmonic mean square displacement along one direction in S111, averaged over directions and over each element's atoms. What remains at 0 K is zero-point motion.

#### The strongest X-ray line, worked through

For 1 1 3, d = 2.9165 Å, so 2θ = 30.63° and sin θ/λ = 0.1714 per Å. Each element's sum is over its atoms in the calculated cell of 63, and holds their phases and thermal factors.

| Element | f (electrons) | Sum, real part | Imaginary part |
| --- | --- | --- | --- |
| Li | 1.82 | 9.294 | 0.209 |
| Fe | 21.04 | 5.752 | 0.133 |
| Br | 29.06 | 33.640 | 0.713 |
| Sn | 42.00 | 2.909 | 0.069 |

Adding f times each sum gives |F| = 1238.1 electrons. The line's strength is |F|² times the number of equivalent reflections, 2, times the Lorentz and polarisation factor (1 + cos²2θ)/(sin²θ·cos θ) = 25.9. Neutrons have the same form without the factor 1 + cos²2θ.

#### Lines

From 2θ = 3.1° to 70°, 194 distinct reflections reach 1% of the strongest for X-rays or for neutrons. These are the 150 strongest. Reflections that overlap are listed apart.

| h k l | d (Å) | 2θ (°) | Equivalents | X-ray F (electrons) | X-ray strength (strongest = 100) | Neutron F (fm) | Neutron strength (strongest = 100) |
| --- | --- | --- | --- | --- | --- | --- | --- |
| 0 1 −1 | 11.4706 | 7.70 | 2 | 3.9 | 0.0 | 42.3 | 33.4 |
| −1 1 1 | 7.3972 | 11.95 | 2 | 11.8 | 0.1 | 39.5 | 12.1 |
| 1 1 0 | 6.3257 | 13.99 | 2 | 93.8 | 2.9 | 10.0 | 0.6 |
| 1 0 1 | 6.3246 | 13.99 | 2 | 89.3 | 2.7 | 9.0 | 0.5 |
| 1 0 −2 | 6.2994 | 14.05 | 2 | 395.9 | 51.7 | 73.7 | 30.6 |
| 1 −2 0 | 6.1370 | 14.42 | 2 | 252.0 | 19.9 | 71.8 | 27.6 |
| 0 2 −2 | 5.7353 | 15.44 | 2 | 252.3 | 17.3 | 68.5 | 22.0 |
| 1 2 −1 | 4.9886 | 17.77 | 2 | 258.8 | 13.7 | 76.7 | 20.9 |
| 1 −1 2 | 4.9870 | 17.77 | 2 | 276.3 | 15.6 | 80.5 | 23.0 |
| 0 1 2 | 4.8270 | 18.37 | 2 | 104.1 | 2.1 | 8.0 | 0.2 |
| 2 0 −1 | 4.8254 | 18.37 | 2 | 97.4 | 1.8 | 6.5 | 0.1 |
| 0 2 1 | 4.7899 | 18.51 | 2 | 280.9 | 14.8 | 78.1 | 20.0 |
| 2 −1 0 | 4.7874 | 18.52 | 2 | 256.8 | 12.4 | 73.1 | 17.5 |
| 1 1 −3 | 4.5968 | 19.29 | 2 | 6.3 | 0.0 | 36.9 | 4.1 |
| 1 −3 1 | 4.4709 | 19.84 | 2 | 124.7 | 2.5 | 22.6 | 1.5 |
| 0 0 3 | 4.1720 | 21.28 | 2 | 112.1 | 1.8 | 10.8 | 0.3 |
| 0 3 0 | 4.1012 | 21.65 | 2 | 43.9 | 0.3 | 54.0 | 7.0 |
| 2 −2 1 | 4.0991 | 21.66 | 2 | 11.5 | 0.0 | 45.1 | 4.9 |
| 1 3 −2 | 3.7642 | 23.62 | 2 | 38.0 | 0.2 | 32.7 | 2.2 |
| 1 −2 3 | 3.7631 | 23.62 | 2 | 61.1 | 0.4 | 54.9 | 6.2 |
| −2 2 2 | 3.6986 | 24.04 | 2 | 170.5 | 3.2 | 51.2 | 5.2 |
| −2 1 3 | 3.5500 | 25.06 | 2 | 9.5 | 0.0 | 39.3 | 2.8 |
| 1 2 −4 | 3.4371 | 25.90 | 2 | 159.1 | 2.4 | 56.4 | 5.4 |
| 2 2 −3 | 3.3868 | 26.29 | 2 | 155.0 | 2.2 | 50.9 | 4.3 |
| 0 1 −4 | 3.3867 | 26.29 | 2 | 152.6 | 2.1 | 50.5 | 4.2 |
| 0 4 −1 | 3.3237 | 26.80 | 2 | 330.6 | 9.5 | 85.8 | 11.8 |
| 2 −3 2 | 3.3223 | 26.81 | 2 | 357.2 | 11.1 | 91.7 | 13.5 |
| 2 1 1 | 3.2901 | 27.08 | 2 | 307.7 | 8.0 | 80.3 | 10.1 |
| −1 2 3 | 3.2044 | 27.82 | 2 | 142.2 | 1.6 | 55.5 | 4.6 |
| −3 1 2 | 3.2034 | 27.83 | 2 | 159.1 | 2.0 | 59.4 | 5.3 |
| −1 3 2 | 3.1825 | 28.01 | 2 | 23.3 | 0.0 | 34.1 | 1.7 |
| 2 0 −4 | 3.1497 | 28.31 | 2 | 916.0 | 64.8 | 219.5 | 69.6 |
| −1 4 1 | 2.9453 | 30.32 | 2 | 780.8 | 40.6 | 188.7 | 45.2 |
| 3 −3 0 | 2.9441 | 30.34 | 2 | 1206.5 | 97.0 | 274.8 | 95.7 |
| 1 4 −3 | 2.9340 | 30.44 | 2 | 1225.3 | 99.2 | 279.8 | 98.6 |
| 1 −3 4 | 2.9332 | 30.45 | 2 | 763.1 | 38.5 | 184.3 | 42.7 |
| 1 1 3 | 2.9165 | 30.63 | 2 | 1238.1 | 100.0 | 283.4 | 100.0 |
| 3 1 −1 | 2.9161 | 30.63 | 2 | 794.8 | 41.2 | 191.9 | 45.8 |
| 1 3 1 | 2.9003 | 30.80 | 2 | 82.7 | 0.4 | 38.0 | 1.8 |
| 3 −1 1 | 2.8990 | 30.82 | 2 | 92.2 | 0.5 | 40.0 | 2.0 |
| 2 3 −1 | 2.8543 | 31.31 | 2 | 97.5 | 0.6 | 38.2 | 1.7 |
| 1 −5 3 | 2.6483 | 33.82 | 2 | 119.1 | 0.7 | 51.5 | 2.7 |
| 2 −5 1 | 2.6211 | 34.18 | 2 | 130.2 | 0.9 | 51.0 | 2.6 |
| 0 3 3 | 2.4588 | 36.51 | 2 | 239.7 | 2.6 | 71.8 | 4.6 |
| −4 1 1 | 2.4577 | 36.53 | 2 | 214.7 | 2.0 | 65.2 | 3.8 |
| 3 3 −3 | 2.3768 | 37.82 | 2 | 218.2 | 2.0 | 73.6 | 4.6 |
| 1 −1 5 | 2.3766 | 37.82 | 2 | 239.1 | 2.4 | 78.7 | 5.2 |
| 1 1 −6 | 2.3277 | 38.65 | 2 | 117.7 | 0.5 | 47.3 | 1.8 |
| 3 2 −5 | 2.3276 | 38.65 | 2 | 162.8 | 1.0 | 58.5 | 2.8 |
| −4 2 3 | 2.3032 | 39.08 | 2 | 22.1 | 0.0 | 46.6 | 1.7 |
| 0 5 −5 | 2.2941 | 39.24 | 2 | 277.0 | 2.9 | 87.0 | 6.0 |
| −2 4 3 | 2.2916 | 39.28 | 2 | 632.9 | 15.2 | 149.7 | 17.6 |
| −4 3 2 | 2.2909 | 39.30 | 2 | 881.4 | 29.4 | 212.5 | 35.5 |
| 2 4 −5 | 2.2809 | 39.48 | 2 | 860.7 | 27.8 | 208.2 | 33.8 |
| 0 3 −6 | 2.2807 | 39.48 | 2 | 656.2 | 16.1 | 156.7 | 19.2 |
| 0 1 5 | 2.2754 | 39.57 | 2 | 842.9 | 26.5 | 204.0 | 32.3 |
| 4 1 −3 | 2.2750 | 39.58 | 2 | 618.3 | 14.2 | 147.1 | 16.8 |
| 3 −5 2 | 2.2698 | 39.68 | 2 | 192.8 | 1.4 | 63.0 | 3.1 |
| 0 6 −3 | 2.2459 | 40.12 | 2 | 221.3 | 1.8 | 67.6 | 3.5 |
| −3 5 1 | 2.2421 | 40.19 | 2 | 279.4 | 2.8 | 94.5 | 6.8 |
| −2 2 5 | 2.2272 | 40.47 | 2 | 122.9 | 0.5 | 49.2 | 1.8 |
| −4 1 4 | 2.2268 | 40.48 | 2 | 173.3 | 1.1 | 61.9 | 2.9 |
| 3 0 3 | 2.1082 | 42.86 | 2 | 247.7 | 1.9 | 84.2 | 4.8 |
| 2 3 2 | 2.0929 | 43.19 | 2 | 249.6 | 1.9 | 81.7 | 4.4 |
| 1 6 −2 | 2.0635 | 43.84 | 2 | 259.8 | 2.0 | 89.6 | 5.2 |
| 4 −4 2 | 2.0495 | 44.15 | 2 | 259.3 | 2.0 | 86.9 | 4.8 |
| 3 −6 0 | 2.0457 | 44.24 | 2 | 65.4 | 0.1 | 57.7 | 2.1 |
| 4 −5 0 | 2.0403 | 44.36 | 2 | 246.9 | 1.8 | 73.7 | 3.4 |
| 1 6 −5 | 1.9883 | 45.59 | 2 | 244.7 | 1.6 | 80.3 | 3.9 |
| −1 3 5 | 1.9524 | 46.47 | 2 | 247.1 | 1.6 | 80.5 | 3.8 |
| −5 1 3 | 1.9517 | 46.49 | 2 | 197.4 | 1.0 | 66.9 | 2.6 |
| 2 −7 3 | 1.9250 | 47.18 | 2 | 1135.9 | 32.4 | 294.8 | 49.6 |
| 2 0 5 | 1.9176 | 47.37 | 2 | 273.8 | 1.9 | 88.4 | 4.4 |
| 0 6 −6 | 1.9118 | 47.52 | 2 | 102.4 | 0.3 | 73.2 | 3.0 |
| 2 5 0 | 1.9062 | 47.67 | 2 | 1154.7 | 32.7 | 301.8 | 51.1 |
| 4 −2 3 | 1.9054 | 47.69 | 2 | 1146.9 | 32.2 | 300.2 | 50.5 |
| 0 1 −7 | 1.8842 | 48.26 | 2 | 239.4 | 1.4 | 79.6 | 3.5 |
| 4 3 −5 | 1.8842 | 48.26 | 2 | 208.9 | 1.0 | 71.2 | 2.8 |
| 1 3 4 | 1.8828 | 48.30 | 2 | 272.3 | 1.8 | 94.4 | 4.9 |
| 2 6 −4 | 1.8821 | 48.32 | 2 | 267.7 | 1.7 | 89.0 | 4.3 |
| 1 5 −7 | 1.8639 | 48.82 | 2 | 234.5 | 1.3 | 82.9 | 3.7 |
| 5 −4 0 | 1.8523 | 49.15 | 2 | 252.7 | 1.5 | 91.6 | 4.5 |
| 4 −5 3 | 1.8486 | 49.25 | 2 | 76.1 | 0.1 | 66.1 | 2.3 |
| 3 −7 1 | 1.8437 | 49.39 | 2 | 281.6 | 1.8 | 70.3 | 2.6 |
| 1 −7 5 | 1.8382 | 49.55 | 2 | 235.4 | 1.2 | 58.5 | 1.8 |
| 1 5 2 | 1.8259 | 49.91 | 2 | 247.3 | 1.4 | 62.2 | 2.0 |
| 5 −2 1 | 1.8250 | 49.93 | 2 | 305.0 | 2.1 | 78.3 | 3.2 |
| 3 5 −2 | 1.8231 | 49.99 | 2 | 283.0 | 1.8 | 72.3 | 2.7 |
| −4 5 3 | 1.8176 | 50.15 | 2 | 228.8 | 1.1 | 82.0 | 3.5 |
| 1 7 −3 | 1.8139 | 50.26 | 2 | 82.9 | 0.1 | 63.6 | 2.1 |
| −3 4 5 | 1.7790 | 51.32 | 2 | 1038.5 | 22.4 | 283.8 | 39.9 |
| −5 3 4 | 1.7786 | 51.33 | 2 | 467.6 | 4.5 | 133.7 | 8.9 |
| 2 −1 6 | 1.7764 | 51.40 | 2 | 85.0 | 0.1 | 67.5 | 2.3 |
| 3 4 −7 | 1.7715 | 51.55 | 2 | 481.5 | 4.8 | 136.8 | 9.2 |
| 1 3 −8 | 1.7714 | 51.55 | 2 | 1027.3 | 21.7 | 282.3 | 39.2 |
| −1 1 7 | 1.7702 | 51.59 | 2 | 483.6 | 4.8 | 137.5 | 9.3 |
| 5 1 −5 | 1.7699 | 51.60 | 2 | 1057.1 | 22.9 | 290.3 | 41.4 |
| −4 6 2 | 1.7455 | 52.37 | 2 | 68.4 | 0.1 | 61.4 | 1.8 |
| 2 1 −8 | 1.7346 | 52.73 | 2 | 200.7 | 0.8 | 67.8 | 2.2 |
| 4 2 −7 | 1.7346 | 52.73 | 2 | 185.2 | 0.7 | 63.2 | 1.9 |
| −3 6 3 | 1.7237 | 53.09 | 2 | 188.3 | 0.7 | 63.6 | 1.9 |
| −3 2 7 | 1.6755 | 54.74 | 2 | 203.1 | 0.7 | 78.2 | 2.7 |
| −5 1 6 | 1.6753 | 54.75 | 2 | 177.0 | 0.6 | 70.7 | 2.2 |
| 0 5 −8 | 1.6710 | 54.90 | 2 | 208.4 | 0.8 | 70.5 | 2.2 |
| 0 8 −2 | 1.6618 | 55.23 | 2 | 233.2 | 1.0 | 76.1 | 2.5 |
| 4 −6 4 | 1.6611 | 55.25 | 2 | 192.8 | 0.7 | 64.1 | 1.8 |
| −4 7 1 | 1.6464 | 55.79 | 2 | 638.1 | 7.0 | 191.8 | 15.9 |
| 5 3 −4 | 1.6454 | 55.83 | 2 | 218.7 | 0.8 | 78.7 | 2.7 |
| 4 2 2 | 1.6450 | 55.84 | 2 | 259.2 | 1.2 | 82.1 | 2.9 |
| 0 7 −7 | 1.6387 | 56.08 | 2 | 639.4 | 6.9 | 191.2 | 15.7 |
| 0 5 4 | 1.6328 | 56.30 | 2 | 640.4 | 6.9 | 191.8 | 15.7 |
| −6 2 1 | 1.6321 | 56.33 | 2 | 644.3 | 7.0 | 192.8 | 15.8 |
| 4 5 −4 | 1.6288 | 56.45 | 2 | 650.5 | 7.1 | 194.4 | 16.1 |
| 2 −2 7 | 1.6285 | 56.46 | 2 | 635.7 | 6.7 | 189.6 | 15.3 |
| 1 7 0 | 1.6252 | 56.58 | 2 | 283.7 | 1.3 | 94.7 | 3.8 |
| 1 −4 8 | 1.6216 | 56.72 | 2 | 252.6 | 1.1 | 91.4 | 3.5 |
| 4 −4 5 | 1.6153 | 56.96 | 2 | 272.0 | 1.2 | 88.5 | 3.3 |
| 1 −8 0 | 1.6087 | 57.22 | 2 | 865.1 | 12.1 | 244.1 | 24.8 |
| 6 0 −3 | 1.6085 | 57.23 | 2 | 212.9 | 0.7 | 78.2 | 2.5 |
| 5 −6 2 | 1.6080 | 57.25 | 2 | 569.0 | 5.2 | 170.2 | 12.0 |
| 1 8 −4 | 1.6050 | 57.36 | 2 | 554.8 | 5.0 | 165.9 | 11.4 |
| 3 −6 6 | 1.6045 | 57.38 | 2 | 879.8 | 12.5 | 249.7 | 25.8 |
| 3 2 4 | 1.5917 | 57.89 | 2 | 535.2 | 4.5 | 159.5 | 10.4 |
| 5 2 0 | 1.5916 | 57.89 | 2 | 864.4 | 11.8 | 246.8 | 24.9 |
| −2 6 4 | 1.5913 | 57.90 | 2 | 260.8 | 1.1 | 94.4 | 3.6 |
| 5 0 2 | 1.5887 | 58.01 | 2 | 271.9 | 1.2 | 94.4 | 3.6 |
| 4 4 0 | 1.5814 | 58.30 | 2 | 281.9 | 1.2 | 95.5 | 3.7 |
| 4 0 −8 | 1.5749 | 58.57 | 2 | 975.6 | 14.6 | 279.8 | 31.4 |
| 1 −9 4 | 1.5321 | 60.37 | 2 | 153.5 | 0.3 | 67.2 | 1.7 |
| 3 −8 5 | 1.5318 | 60.38 | 2 | 299.9 | 1.3 | 110.5 | 4.7 |
| 2 −9 2 | 1.5276 | 60.56 | 2 | 307.8 | 1.4 | 110.3 | 4.6 |
| 3 −9 3 | 1.4903 | 62.25 | 2 | 226.2 | 0.7 | 76.5 | 2.1 |
| −2 8 2 | 1.4727 | 63.08 | 2 | 635.3 | 5.3 | 182.9 | 12.0 |
| 6 −6 0 | 1.4720 | 63.11 | 2 | 427.7 | 2.4 | 120.8 | 5.2 |
| 2 8 −6 | 1.4670 | 63.35 | 2 | 468.1 | 2.8 | 134.1 | 6.4 |
| 2 −6 8 | 1.4666 | 63.37 | 2 | 599.4 | 4.6 | 174.2 | 10.8 |
| 2 2 6 | 1.4583 | 63.77 | 2 | 499.1 | 3.2 | 144.9 | 7.4 |
| 6 2 −2 | 1.4580 | 63.78 | 2 | 675.8 | 5.8 | 198.0 | 13.9 |
| 1 −5 9 | 1.4458 | 64.39 | 2 | 100.3 | 0.1 | 70.7 | 1.7 |
| −6 3 6 | 1.4255 | 65.42 | 2 | 378.6 | 1.7 | 120.3 | 4.9 |
| 4 4 −9 | 1.4206 | 65.67 | 2 | 363.0 | 1.6 | 114.6 | 4.5 |
| −2 1 9 | 1.4206 | 65.67 | 2 | 343.6 | 1.4 | 108.6 | 4.0 |
| 3 7 −1 | 1.3977 | 66.89 | 2 | 240.1 | 0.7 | 93.5 | 2.9 |
| 5 −3 5 | 1.3971 | 66.92 | 2 | 227.4 | 0.6 | 90.0 | 2.7 |
| 2 7 1 | 1.3937 | 67.11 | 2 | 240.6 | 0.7 | 91.5 | 2.8 |
| 6 −3 3 | 1.3930 | 67.14 | 2 | 235.2 | 0.6 | 90.3 | 2.7 |
| 2 −10 3 | 1.3844 | 67.62 | 2 | 109.6 | 0.1 | 76.9 | 1.9 |
| 0 4 −10 | 1.3756 | 68.11 | 2 | 194.9 | 0.4 | 74.1 | 1.8 |
| 3 −9 6 | 1.3685 | 68.51 | 2 | 135.2 | 0.2 | 83.0 | 2.2 |
| −3 6 6 | 1.3495 | 69.61 | 2 | 193.9 | 0.4 | 81.9 | 2.1 |

### Limits

As a test, six supercells were drawn from the harmonic phonons' own distribution of displacements, with zero-point motion. This is the rms force that the harmonic constants miss in them, as a share of the whole, at the first of 100, 300 and 600 K where it passes 40%. A large share need not shift an element's mean frequency much.

| T (K) | All atoms of S111 | Li | Fe | Br | Sn |
| --- | --- | --- | --- | --- | --- |
| 300 | 33% | 48% | 32% | 32% | 22% |
| 600 | 45% | 62% | 45% | 43% | 34% |

Texture, absorption, anomalous scattering and diffuse scattering are left out. The neutron pattern is the nuclei's alone, with no magnetic lines. In S111 45% of the rms force at 600 K isn't harmonic, so its values at that temperature and above are rough. For Li in S111 48% of the rms force isn't harmonic at 300 K, so that element's motion is rough from there. No separate long-range electric term is added to the phonons, so the splitting of longitudinal from transverse optical modes is missing at Γ and rough near it. Fluorescence from Fe would raise the background at this wavelength (copper Kα₁).

## Local structure and the atoms' vibrations of polymorph S111

The phonons here are calculated in the learned interatomic potential that was used for the structure search.

Total scattering and X-ray absorption fine structure see distances between atoms, blurred by vibration. Neighbours tend to move together, so the blur is less than their separate motions would give. For two atoms joined by the unit vector d, the mean square relative displacement is σ² = d·U₁·d + d·U₂·d − 2⟨(d·u₁)(d·u₂)⟩, where U is an atom's own mean square displacement and the last term is summed over all the phonons with their phases.

### Polymorph S111

The phonons are the learned potential's, from a supercell of 252 atoms and a mesh of 8×6×6 wave vectors. Distances are those of its static structure, with no thermal expansion.

#### Near contacts

Each row is a set of contacts that symmetry makes equal, in the first shell of its two elements. Two elements are listed if their shortest distance is within 1.25 times the larger of their nearest-neighbour distances. A shell ends at the widest gap in their distances that begins within 1.35 times the shortest. σ² is in Å². The last column is the share of the two atoms' separate motion at 300 K that their moving together removes.

| Pair | Length (Å) | In the primitive cell | σ² at 20 K | σ² at 100 K | σ² at 200 K | σ² at 300 K | σ² at 450 K | σ² at 600 K | Correlation |
| --- | --- | --- | --- | --- | --- | --- | --- | --- | --- |
| Li–Br | 2.547 | 1 | 0.0102 | 0.0110 | 0.0146 | 0.0194 | 0.0274 | 0.0358 | 64% |
| Li–Br | 2.576 | 1 | 0.0104 | 0.0113 | 0.0152 | 0.0204 | 0.0289 | 0.0377 | 59% |
| Li–Br | 2.594 | 1 | 0.0107 | 0.0118 | 0.0162 | 0.0218 | 0.0310 | 0.0405 | 59% |
| Li–Br | 2.595 | 1 | 0.0111 | 0.0123 | 0.0171 | 0.0231 | 0.0330 | 0.0432 | 60% |
| Li–Br | 2.612 | 1 | 0.0104 | 0.0117 | 0.0160 | 0.0215 | 0.0306 | 0.0400 | 58% |
| Li–Br | 2.613 | 1 | 0.0103 | 0.0114 | 0.0156 | 0.0210 | 0.0297 | 0.0389 | 55% |
| Li–Br | 2.623 | 1 | 0.0113 | 0.0128 | 0.0180 | 0.0246 | 0.0352 | 0.0461 | 54% |
| Li–Br | 2.628 | 1 | 0.0113 | 0.0129 | 0.0182 | 0.0248 | 0.0355 | 0.0465 | 53% |
| Li–Br | 2.631 | 1 | 0.0113 | 0.0128 | 0.0181 | 0.0247 | 0.0353 | 0.0463 | 52% |
| Li–Br | 2.632 | 1 | 0.0106 | 0.0120 | 0.0166 | 0.0225 | 0.0321 | 0.0420 | 53% |
| Li–Br | 2.636 | 1 | 0.0113 | 0.0130 | 0.0183 | 0.0251 | 0.0359 | 0.0470 | 51% |
| Li–Br | 2.640 | 1 | 0.0116 | 0.0133 | 0.0190 | 0.0260 | 0.0374 | 0.0490 | 52% |
| Li–Br | 2.644 | 1 | 0.0117 | 0.0134 | 0.0192 | 0.0264 | 0.0378 | 0.0496 | 52% |
| Li–Br | 2.656 | 1 | 0.0118 | 0.0134 | 0.0191 | 0.0262 | 0.0376 | 0.0493 | 51% |
| Li–Br | 2.660 | 1 | 0.0125 | 0.0146 | 0.0213 | 0.0295 | 0.0426 | 0.0559 | 47% |
| Li–Br | 2.661 | 1 | 0.0109 | 0.0127 | 0.0180 | 0.0245 | 0.0351 | 0.0460 | 50% |
| Li–Br | 2.662 | 1 | 0.0109 | 0.0127 | 0.0180 | 0.0245 | 0.0351 | 0.0460 | 49% |
| Li–Br | 2.667 | 1 | 0.0116 | 0.0134 | 0.0192 | 0.0263 | 0.0378 | 0.0496 | 49% |
| Li–Br | 2.668 | 1 | 0.0126 | 0.0148 | 0.0218 | 0.0302 | 0.0436 | 0.0573 | 48% |
| Li–Br | 2.670 | 1 | 0.0114 | 0.0134 | 0.0193 | 0.0265 | 0.0380 | 0.0498 | 48% |
| Li–Br | 2.671 | 1 | 0.0112 | 0.0131 | 0.0188 | 0.0257 | 0.0369 | 0.0484 | 48% |
| Li–Br | 2.671 | 1 | 0.0126 | 0.0149 | 0.0219 | 0.0304 | 0.0439 | 0.0578 | 48% |
| Li–Br | 2.671 | 1 | 0.0116 | 0.0136 | 0.0195 | 0.0269 | 0.0386 | 0.0507 | 50% |
| Li–Br | 2.672 | 1 | 0.0127 | 0.0149 | 0.0220 | 0.0305 | 0.0441 | 0.0579 | 47% |
| Li–Br | 2.672 | 1 | 0.0113 | 0.0132 | 0.0188 | 0.0258 | 0.0369 | 0.0484 | 50% |
| Li–Br | 2.674 | 1 | 0.0129 | 0.0153 | 0.0227 | 0.0315 | 0.0455 | 0.0599 | 47% |
| Li–Br | 2.676 | 1 | 0.0114 | 0.0133 | 0.0192 | 0.0263 | 0.0377 | 0.0495 | 48% |
| Li–Br | 2.676 | 1 | 0.0115 | 0.0135 | 0.0195 | 0.0268 | 0.0385 | 0.0505 | 46% |
| Li–Br | 2.676 | 1 | 0.0114 | 0.0133 | 0.0191 | 0.0262 | 0.0376 | 0.0493 | 50% |
| Li–Br | 2.678 | 1 | 0.0115 | 0.0135 | 0.0194 | 0.0266 | 0.0383 | 0.0502 | 49% |
| Li–Br | 2.679 | 1 | 0.0114 | 0.0135 | 0.0194 | 0.0267 | 0.0383 | 0.0503 | 49% |
| Li–Br | 2.680 | 1 | 0.0113 | 0.0133 | 0.0191 | 0.0263 | 0.0377 | 0.0495 | 47% |
| Li–Br | 2.680 | 1 | 0.0116 | 0.0136 | 0.0196 | 0.0269 | 0.0387 | 0.0508 | 50% |
| Li–Br | 2.680 | 1 | 0.0114 | 0.0134 | 0.0192 | 0.0263 | 0.0378 | 0.0496 | 47% |
| Li–Br | 2.682 | 1 | 0.0116 | 0.0138 | 0.0200 | 0.0275 | 0.0396 | 0.0520 | 48% |
| Li–Br | 2.682 | 1 | 0.0114 | 0.0135 | 0.0194 | 0.0267 | 0.0384 | 0.0503 | 46% |
| Li–Br | 2.682 | 1 | 0.0117 | 0.0137 | 0.0198 | 0.0273 | 0.0393 | 0.0515 | 50% |
| Li–Br | 2.683 | 1 | 0.0115 | 0.0136 | 0.0196 | 0.0269 | 0.0387 | 0.0508 | 48% |
| Li–Br | 2.684 | 1 | 0.0114 | 0.0138 | 0.0201 | 0.0277 | 0.0399 | 0.0524 | 44% |
| Li–Br | 2.686 | 1 | 0.0116 | 0.0138 | 0.0199 | 0.0275 | 0.0395 | 0.0519 | 45% |
| Li–Br | 2.687 | 1 | 0.0117 | 0.0138 | 0.0201 | 0.0277 | 0.0399 | 0.0523 | 49% |
| Li–Br | 2.687 | 1 | 0.0116 | 0.0138 | 0.0200 | 0.0276 | 0.0397 | 0.0521 | 48% |
| Li–Br | 2.692 | 1 | 0.0118 | 0.0141 | 0.0206 | 0.0285 | 0.0411 | 0.0540 | 47% |
| Li–Br | 2.692 | 1 | 0.0130 | 0.0156 | 0.0234 | 0.0326 | 0.0472 | 0.0621 | 43% |
| Li–Br | 2.699 | 1 | 0.0113 | 0.0137 | 0.0200 | 0.0276 | 0.0397 | 0.0521 | 45% |
| Li–Br | 2.699 | 1 | 0.0123 | 0.0147 | 0.0217 | 0.0301 | 0.0435 | 0.0572 | 43% |
| Li–Br | 2.701 | 1 | 0.0142 | 0.0174 | 0.0267 | 0.0375 | 0.0546 | 0.0719 | 34% |
| Li–Br | 2.702 | 1 | 0.0124 | 0.0148 | 0.0217 | 0.0301 | 0.0435 | 0.0572 | 46% |
| Li–Br | 2.707 | 1 | 0.0130 | 0.0158 | 0.0237 | 0.0330 | 0.0478 | 0.0629 | 39% |
| Li–Br | 2.709 | 1 | 0.0139 | 0.0169 | 0.0256 | 0.0359 | 0.0522 | 0.0688 | 37% |
| Li–Br | 2.711 | 1 | 0.0125 | 0.0155 | 0.0233 | 0.0325 | 0.0471 | 0.0620 | 38% |
| Li–Br | 2.711 | 1 | 0.0115 | 0.0142 | 0.0211 | 0.0292 | 0.0421 | 0.0553 | 39% |
| Li–Br | 2.716 | 1 | 0.0125 | 0.0151 | 0.0225 | 0.0312 | 0.0452 | 0.0594 | 44% |
| Li–Br | 2.718 | 1 | 0.0133 | 0.0165 | 0.0252 | 0.0353 | 0.0512 | 0.0674 | 39% |
| Li–Br | 2.719 | 1 | 0.0145 | 0.0181 | 0.0281 | 0.0396 | 0.0577 | 0.0761 | 31% |
| Li–Br | 2.719 | 1 | 0.0121 | 0.0148 | 0.0219 | 0.0305 | 0.0440 | 0.0578 | 42% |
| Li–Br | 2.721 | 1 | 0.0133 | 0.0166 | 0.0253 | 0.0355 | 0.0515 | 0.0679 | 39% |
| Li–Br | 2.722 | 1 | 0.0126 | 0.0154 | 0.0229 | 0.0320 | 0.0462 | 0.0608 | 40% |
| Li–Br | 2.723 | 1 | 0.0135 | 0.0169 | 0.0259 | 0.0363 | 0.0528 | 0.0696 | 39% |
| Li–Br | 2.724 | 1 | 0.0131 | 0.0163 | 0.0247 | 0.0346 | 0.0502 | 0.0661 | 37% |
| Li–Br | 2.726 | 1 | 0.0122 | 0.0150 | 0.0224 | 0.0311 | 0.0450 | 0.0592 | 42% |
| Li–Br | 2.727 | 1 | 0.0134 | 0.0170 | 0.0260 | 0.0365 | 0.0531 | 0.0700 | 31% |
| Li–Br | 2.731 | 1 | 0.0123 | 0.0152 | 0.0228 | 0.0317 | 0.0459 | 0.0603 | 41% |
| Li–Br | 2.736 | 1 | 0.0126 | 0.0156 | 0.0234 | 0.0327 | 0.0473 | 0.0623 | 41% |
| Li–Br | 2.737 | 1 | 0.0131 | 0.0167 | 0.0256 | 0.0360 | 0.0522 | 0.0688 | 34% |
| Li–Br | 2.738 | 1 | 0.0123 | 0.0154 | 0.0231 | 0.0323 | 0.0467 | 0.0615 | 40% |
| Li–Br | 2.740 | 1 | 0.0126 | 0.0157 | 0.0237 | 0.0331 | 0.0479 | 0.0631 | 41% |
| Li–Br | 2.749 | 1 | 0.0143 | 0.0181 | 0.0280 | 0.0395 | 0.0576 | 0.0760 | 30% |
| Li–Br | 2.753 | 1 | 0.0120 | 0.0150 | 0.0225 | 0.0313 | 0.0452 | 0.0595 | 39% |
| Li–Br | 2.786 | 1 | 0.0128 | 0.0166 | 0.0256 | 0.0359 | 0.0521 | 0.0687 | 33% |
| Li–Br | 2.809 | 1 | 0.0131 | 0.0181 | 0.0286 | 0.0404 | 0.0589 | 0.0778 | 25% |
| Li–Br | 2.877 | 1 | 0.0140 | 0.0211 | 0.0346 | 0.0494 | 0.0724 | 0.0958 | 15% |
| Fe–Br | 2.379 | 1 | 0.0021 | 0.0023 | 0.0031 | 0.0041 | 0.0059 | 0.0077 | 88% |
| Fe–Br | 2.381 | 1 | 0.0021 | 0.0023 | 0.0031 | 0.0041 | 0.0059 | 0.0077 | 89% |
| Fe–Br | 2.449 | 1 | 0.0024 | 0.0028 | 0.0040 | 0.0055 | 0.0080 | 0.0105 | 84% |
| Fe–Br | 2.451 | 1 | 0.0024 | 0.0028 | 0.0040 | 0.0056 | 0.0081 | 0.0106 | 84% |
| Fe–Br | 2.452 | 1 | 0.0025 | 0.0028 | 0.0041 | 0.0056 | 0.0081 | 0.0107 | 82% |
| Fe–Br | 2.452 | 1 | 0.0024 | 0.0028 | 0.0041 | 0.0056 | 0.0081 | 0.0106 | 82% |
| Fe–Br | 2.453 | 1 | 0.0024 | 0.0028 | 0.0040 | 0.0055 | 0.0079 | 0.0104 | 84% |
| Fe–Br | 2.455 | 1 | 0.0024 | 0.0028 | 0.0041 | 0.0056 | 0.0081 | 0.0106 | 84% |
| Fe–Br | 2.473 | 1 | 0.0025 | 0.0030 | 0.0044 | 0.0061 | 0.0088 | 0.0116 | 82% |
| Fe–Br | 2.479 | 1 | 0.0026 | 0.0030 | 0.0045 | 0.0062 | 0.0090 | 0.0118 | 81% |
| Fe–Br | 2.490 | 1 | 0.0027 | 0.0032 | 0.0049 | 0.0069 | 0.0100 | 0.0131 | 78% |
| Fe–Br | 2.499 | 1 | 0.0027 | 0.0033 | 0.0050 | 0.0071 | 0.0103 | 0.0135 | 78% |
| Fe–Br | 2.506 | 1 | 0.0027 | 0.0034 | 0.0053 | 0.0075 | 0.0109 | 0.0144 | 75% |
| Fe–Br | 2.532 | 1 | 0.0029 | 0.0036 | 0.0057 | 0.0081 | 0.0118 | 0.0155 | 74% |
| Fe–Br | 2.536 | 1 | 0.0029 | 0.0037 | 0.0058 | 0.0082 | 0.0119 | 0.0158 | 73% |
| Fe–Br | 2.538 | 1 | 0.0030 | 0.0037 | 0.0058 | 0.0081 | 0.0119 | 0.0157 | 73% |
| Fe–Br | 2.553 | 1 | 0.0030 | 0.0039 | 0.0061 | 0.0087 | 0.0127 | 0.0167 | 71% |
| Fe–Br | 2.560 | 1 | 0.0030 | 0.0039 | 0.0061 | 0.0087 | 0.0127 | 0.0168 | 72% |
| Fe–Br | 2.566 | 1 | 0.0031 | 0.0040 | 0.0063 | 0.0090 | 0.0132 | 0.0175 | 70% |
| Fe–Br | 2.570 | 1 | 0.0031 | 0.0040 | 0.0065 | 0.0093 | 0.0136 | 0.0179 | 69% |
| Fe–Br | 2.576 | 1 | 0.0031 | 0.0041 | 0.0066 | 0.0095 | 0.0139 | 0.0183 | 69% |
| Fe–Br | 2.576 | 1 | 0.0031 | 0.0040 | 0.0065 | 0.0092 | 0.0135 | 0.0178 | 70% |
| Fe–Br | 2.580 | 1 | 0.0031 | 0.0042 | 0.0068 | 0.0096 | 0.0141 | 0.0187 | 69% |
| Fe–Br | 2.590 | 1 | 0.0032 | 0.0044 | 0.0072 | 0.0103 | 0.0152 | 0.0201 | 70% |
| Fe–Br | 2.597 | 1 | 0.0033 | 0.0045 | 0.0075 | 0.0107 | 0.0157 | 0.0208 | 66% |
| Fe–Br | 2.602 | 1 | 0.0032 | 0.0044 | 0.0073 | 0.0104 | 0.0153 | 0.0202 | 66% |
| Fe–Br | 2.605 | 1 | 0.0033 | 0.0044 | 0.0072 | 0.0104 | 0.0152 | 0.0201 | 66% |
| Fe–Br | 2.621 | 1 | 0.0034 | 0.0047 | 0.0078 | 0.0112 | 0.0164 | 0.0218 | 65% |
| Fe–Br | 2.624 | 1 | 0.0033 | 0.0047 | 0.0079 | 0.0113 | 0.0167 | 0.0220 | 66% |
| Fe–Br | 2.637 | 1 | 0.0034 | 0.0049 | 0.0083 | 0.0119 | 0.0175 | 0.0232 | 61% |
| Fe–Br | 2.649 | 1 | 0.0036 | 0.0053 | 0.0089 | 0.0128 | 0.0189 | 0.0250 | 62% |
| Fe–Br | 2.650 | 1 | 0.0036 | 0.0052 | 0.0088 | 0.0127 | 0.0188 | 0.0248 | 62% |
| Fe–Br | 2.651 | 1 | 0.0036 | 0.0052 | 0.0088 | 0.0128 | 0.0188 | 0.0249 | 63% |
| Fe–Br | 2.658 | 1 | 0.0036 | 0.0053 | 0.0089 | 0.0129 | 0.0191 | 0.0252 | 58% |
| Fe–Br | 2.721 | 1 | 0.0041 | 0.0069 | 0.0122 | 0.0179 | 0.0265 | 0.0351 | 51% |
| Fe–Br | 2.753 | 1 | 0.0044 | 0.0078 | 0.0140 | 0.0205 | 0.0304 | 0.0404 | 41% |
| Sn–Br | 2.533 | 1 | 0.0016 | 0.0018 | 0.0025 | 0.0034 | 0.0048 | 0.0063 | 88% |
| Sn–Br | 2.573 | 1 | 0.0017 | 0.0020 | 0.0029 | 0.0040 | 0.0057 | 0.0075 | 85% |
| Sn–Br | 2.576 | 1 | 0.0017 | 0.0020 | 0.0029 | 0.0040 | 0.0058 | 0.0077 | 85% |
| Sn–Br | 2.584 | 1 | 0.0018 | 0.0020 | 0.0030 | 0.0042 | 0.0061 | 0.0080 | 85% |
| Sn–Br | 2.587 | 1 | 0.0018 | 0.0021 | 0.0030 | 0.0042 | 0.0061 | 0.0081 | 84% |
| Sn–Br | 2.588 | 1 | 0.0018 | 0.0021 | 0.0031 | 0.0042 | 0.0061 | 0.0081 | 85% |
| Sn–Br | 2.589 | 1 | 0.0018 | 0.0021 | 0.0031 | 0.0043 | 0.0062 | 0.0081 | 84% |
| Sn–Br | 2.589 | 1 | 0.0018 | 0.0021 | 0.0031 | 0.0043 | 0.0062 | 0.0081 | 85% |
| Sn–Br | 2.589 | 1 | 0.0018 | 0.0021 | 0.0031 | 0.0043 | 0.0062 | 0.0081 | 85% |
| Sn–Br | 2.590 | 1 | 0.0018 | 0.0021 | 0.0031 | 0.0043 | 0.0062 | 0.0082 | 85% |
| Sn–Br | 2.592 | 1 | 0.0018 | 0.0021 | 0.0031 | 0.0043 | 0.0062 | 0.0082 | 85% |
| Sn–Br | 2.593 | 1 | 0.0018 | 0.0021 | 0.0031 | 0.0043 | 0.0063 | 0.0083 | 85% |
| Sn–Br | 2.596 | 1 | 0.0019 | 0.0022 | 0.0032 | 0.0045 | 0.0066 | 0.0087 | 84% |
| Sn–Br | 2.598 | 1 | 0.0018 | 0.0021 | 0.0032 | 0.0044 | 0.0064 | 0.0084 | 84% |
| Sn–Br | 2.599 | 1 | 0.0018 | 0.0022 | 0.0033 | 0.0045 | 0.0066 | 0.0087 | 84% |
| Sn–Br | 2.635 | 1 | 0.0020 | 0.0025 | 0.0039 | 0.0055 | 0.0080 | 0.0106 | 79% |
| Sn–Br | 2.637 | 1 | 0.0020 | 0.0025 | 0.0039 | 0.0055 | 0.0080 | 0.0106 | 79% |
| Sn–Br | 2.681 | 1 | 0.0022 | 0.0029 | 0.0047 | 0.0068 | 0.0099 | 0.0131 | 76% |

Where a shell is narrow, a measurement sees its thermal σ² and the static variance of its lengths added together. By kind, and split at any gap of over 0.2 Å, these are:

| Pair | Contacts in the primitive cell | Mean length (Å) | Static variance (Å²) | Thermal σ² at 20 K (Å²) | At 300 K | Range of lengths (Å) | Range of σ² at 300 K |
| --- | --- | --- | --- | --- | --- | --- | --- |
| Li–Br | 72 | 2.687 | 0.0025 | 0.0120 | 0.0293 | 2.547 to 2.877 | 0.0194 to 0.0494 |
| Fe–Br | 36 | 2.552 | 0.0077 | 0.0030 | 0.0092 | 2.379 to 2.753 | 0.0041 to 0.0205 |
| Sn–Br | 18 | 2.596 | 0.0009 | 0.0018 | 0.0045 | 2.533 to 2.681 | 0.0034 to 0.0068 |

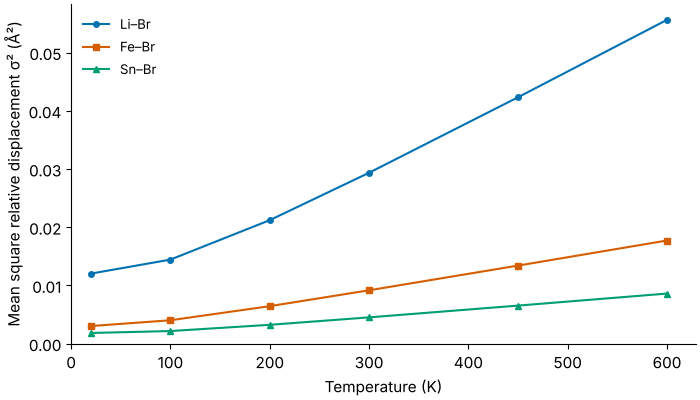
The mean σ² of each kind of near contact in S111. A stiff bond has a small value that rises slowly.

#### Pair distribution

Every pair within 13.5 Å adds a Gaussian of variance σ² at its distance. With ρᵢⱼ(r) the pairs of two elements per Å and per atom, each counted from both of its atoms, ρ the atoms per Å³ and w an element's weight, G(r) = Σ wᵢ·wⱼ·ρᵢⱼ(r)/(⟨w⟩²·r) − 4πr·ρ. Here ρ = 1/25.220. For X-rays w is taken as the atomic number, and for neutrons it is the natural element's scattering length in pymatgen's table. That length is negative for Li, whose pairs with the other elements give negative peaks. At 300 K, in 1/Å²:

| r (Å) | X-rays | neutrons |
| --- | --- | --- |
| 1.20 | −0.60 | −0.60 |
| 1.30 | −0.65 | −0.65 |
| 1.40 | −0.70 | −0.70 |
| 1.50 | −0.75 | −0.75 |
| 1.60 | −0.80 | −0.80 |
| 1.70 | −0.85 | −0.85 |
| 1.80 | −0.90 | −0.90 |
| 1.90 | −0.95 | −0.95 |
| 2.00 | −1.00 | −1.00 |
| 2.10 | −1.05 | −1.05 |
| 2.20 | −1.08 | −1.10 |
| 2.30 | −0.92 | −0.83 |
| 2.40 | −0.11 | 0.53 |
| 2.50 | 1.58 | 2.10 |
| 2.60 | 2.78 | 2.27 |
| 2.70 | 0.38 | −0.27 |
| 2.80 | −0.91 | −1.53 |
| 2.90 | −1.28 | −1.69 |
| 3.00 | −1.44 | −1.63 |
| 3.10 | −1.52 | −1.59 |
| 3.20 | −1.56 | −1.59 |
| 3.30 | −1.43 | −1.44 |
| 3.40 | −0.66 | −0.66 |
| 3.50 | 1.19 | 1.26 |
| 3.60 | 3.59 | 3.77 |
| 3.70 | 4.72 | 5.01 |
| 3.80 | 4.08 | 4.46 |
| 3.90 | 2.73 | 3.13 |
| 4.00 | 1.10 | 1.37 |
| 4.10 | −0.44 | −0.36 |
| 4.20 | −1.41 | −1.47 |
| 4.30 | −1.77 | −1.92 |
| 4.40 | −1.67 | −1.84 |
| 4.50 | −1.30 | −1.40 |
| 4.60 | −0.96 | −1.01 |
| 4.70 | −0.96 | −1.09 |
| 4.80 | −1.26 | −1.50 |
| 4.90 | −1.39 | −1.62 |
| 5.00 | −0.91 | −1.04 |
| 5.10 | −0.05 | −0.04 |
| 5.20 | 0.45 | 0.55 |
| 5.30 | 0.27 | 0.38 |
| 5.40 | −0.23 | −0.15 |
| 5.50 | −0.91 | −0.89 |
| 5.60 | −1.47 | −1.50 |
| 5.70 | −1.53 | −1.56 |
| 5.80 | −1.06 | −1.13 |
| 5.90 | −0.51 | −0.69 |
| 6.00 | −0.20 | −0.51 |
| 6.10 | 0.02 | −0.26 |
| 6.20 | 0.64 | 0.54 |
| 6.30 | 1.83 | 1.95 |
| 6.40 | 3.07 | 3.36 |
| 6.50 | 3.39 | 3.78 |
| 6.60 | 2.39 | 2.75 |
| 6.70 | 0.64 | 0.89 |
| 6.80 | −0.88 | −0.74 |
| 6.90 | −1.44 | −1.34 |
| 7.00 | −0.86 | −0.73 |
| 7.10 | 0.46 | 0.66 |
| 7.20 | 1.71 | 1.92 |
| 7.30 | 2.16 | 2.27 |
| 7.40 | 1.65 | 1.61 |
| 7.50 | 0.59 | 0.43 |
| 7.60 | −0.48 | −0.69 |
| 7.70 | −1.14 | −1.34 |
| 7.80 | −1.29 | −1.49 |
| 7.90 | −1.25 | −1.44 |
| 8.00 | −1.36 | −1.53 |

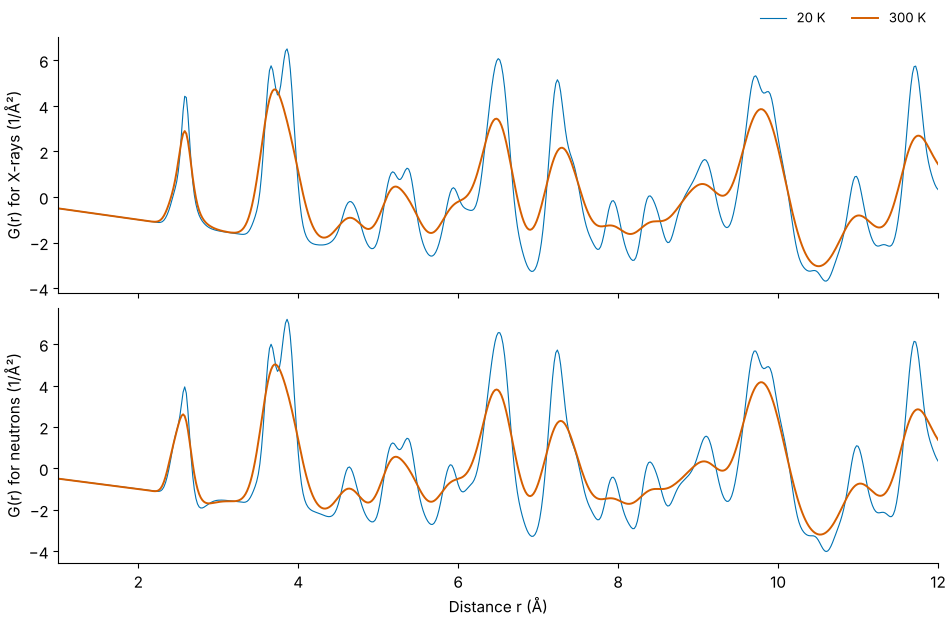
The reduced pair distribution function of S111 at 20 and 300 K, weighted for X-rays and for neutrons. The peaks' widths come from harmonic vibration alone, with no instrument's blur.

#### Kinetic energies and isotopes

An atom's kinetic energy K is half of its share of every mode's energy, and its mean force constant is its mass times its mean square angular frequency. K exceeds the classical 3kT/2 by an amount that, when hot, goes as the force constant over the mass, so among one element's sites the stiffest draws the heavy isotopes most. Modes too soft to count elsewhere are given their classical energy here. For a nominal isotope one unit heavier than the element's mean mass m, whether or not it has one, ln β = (K/kT − 3/2)/(m + 1), to first order in the mass. For the first site below at 300 K that is (43.625/25.852 − 1.5)/(6.94 + 1) = 23.61×10⁻³. Between two phases at equilibrium the difference of their 1000 ln β is the vibrational part of the fractionation, per thousand. In the heaviest elements the nucleus's size matters more.

| Element | Atoms | Nearest neighbour (Å) | K at 20 K (meV) | K at 300 K | K at 600 K | Force constant (N/m) | 1000 ln β at 300 K | At 600 K |
| --- | --- | --- | --- | --- | --- | --- | --- | --- |
| Li | 1 | 2.547 | 23.536 | 43.625 | 80.031 | 27 | 23.61 | 6.03 |
| Li | 1 | 2.631 | 22.904 | 43.368 | 79.897 | 26 | 22.36 | 5.70 |
| Li | 1 | 2.660 | 19.305 | 42.135 | 79.262 | 19 | 16.35 | 4.15 |
| Li | 1 | 2.671 | 22.235 | 43.125 | 79.771 | 25 | 21.18 | 5.40 |
| Li | 1 | 2.636 | 22.808 | 43.330 | 79.877 | 26 | 22.18 | 5.65 |
| Li | 1 | 2.576 | 23.483 | 43.607 | 80.021 | 27 | 23.52 | 6.01 |
| Li | 1 | 2.676 | 22.091 | 43.072 | 79.744 | 24 | 20.92 | 5.33 |
| Li | 1 | 2.670 | 22.187 | 43.113 | 79.765 | 24 | 21.12 | 5.38 |
| Li | 1 | 2.595 | 23.243 | 43.505 | 79.968 | 27 | 23.03 | 5.88 |
| Li | 1 | 2.594 | 23.577 | 43.631 | 80.033 | 27 | 23.64 | 6.03 |
| Li | 1 | 2.672 | 21.828 | 42.975 | 79.694 | 24 | 20.45 | 5.21 |
| Li | 1 | 2.668 | 21.838 | 42.978 | 79.695 | 24 | 20.46 | 5.21 |
| Fe | 1 | 2.452 | 15.901 | 41.329 | 78.851 | 115 | 1.74 | 0.44 |
| Fe | 1 | 2.381 | 15.915 | 41.351 | 78.862 | 116 | 1.75 | 0.44 |
| Fe | 1 | 2.451 | 15.737 | 41.271 | 78.821 | 113 | 1.70 | 0.43 |
| Fe | 1 | 2.449 | 15.857 | 41.318 | 78.845 | 115 | 1.73 | 0.44 |
| Fe | 1 | 2.473 | 15.622 | 41.234 | 78.802 | 111 | 1.67 | 0.42 |
| Fe | 1 | 2.379 | 16.106 | 41.430 | 78.903 | 120 | 1.80 | 0.46 |
| Br | 1 | 2.596 | 10.219 | 39.872 | 78.108 | 70 | 0.52 | 0.13 |
| Br | 1 | 2.588 | 10.636 | 39.947 | 78.146 | 75 | 0.56 | 0.14 |
| Br | 1 | 2.490 | 10.563 | 39.916 | 78.130 | 73 | 0.54 | 0.14 |
| Br | 1 | 2.580 | 10.627 | 39.873 | 78.107 | 70 | 0.52 | 0.13 |
| Br | 1 | 2.536 | 9.772 | 39.722 | 78.031 | 60 | 0.45 | 0.11 |
| Br | 1 | 2.379 | 9.858 | 39.913 | 78.131 | 73 | 0.54 | 0.14 |
| Br | 1 | 2.589 | 10.534 | 39.931 | 78.137 | 74 | 0.55 | 0.14 |
| Br | 1 | 2.599 | 10.557 | 39.921 | 78.132 | 73 | 0.55 | 0.14 |
| Br | 1 | 2.592 | 10.593 | 39.938 | 78.141 | 74 | 0.55 | 0.14 |
| Br | 1 | 2.455 | 10.080 | 39.853 | 78.098 | 69 | 0.51 | 0.13 |
| Br | 1 | 2.381 | 9.889 | 39.926 | 78.137 | 74 | 0.55 | 0.14 |
| Br | 1 | 2.602 | 10.600 | 39.864 | 78.103 | 69 | 0.52 | 0.13 |
| Br | 1 | 2.532 | 10.383 | 39.843 | 78.092 | 68 | 0.51 | 0.13 |
| Br | 1 | 2.635 | 10.184 | 39.819 | 78.080 | 67 | 0.50 | 0.13 |
| Br | 1 | 2.589 | 10.600 | 39.939 | 78.142 | 74 | 0.56 | 0.14 |
| Br | 1 | 2.680 | 10.202 | 39.795 | 78.068 | 65 | 0.49 | 0.12 |
| Br | 1 | 2.553 | 10.644 | 39.883 | 78.112 | 71 | 0.53 | 0.13 |
| Br | 1 | 2.506 | 10.472 | 39.873 | 78.108 | 70 | 0.52 | 0.13 |
| Br | 1 | 2.479 | 10.052 | 39.834 | 78.089 | 68 | 0.51 | 0.13 |
| Br | 1 | 2.538 | 9.790 | 39.723 | 78.031 | 60 | 0.45 | 0.11 |
| Br | 1 | 2.637 | 10.158 | 39.819 | 78.080 | 67 | 0.50 | 0.13 |
| Br | 1 | 2.590 | 10.609 | 39.942 | 78.143 | 75 | 0.56 | 0.14 |
| Br | 1 | 2.533 | 10.444 | 39.993 | 78.170 | 78 | 0.58 | 0.15 |
| Br | 1 | 2.451 | 10.121 | 39.870 | 78.107 | 70 | 0.52 | 0.13 |
| Br | 1 | 2.449 | 10.069 | 39.853 | 78.099 | 69 | 0.51 | 0.13 |
| Br | 1 | 2.566 | 10.525 | 39.856 | 78.099 | 69 | 0.52 | 0.13 |
| Br | 1 | 2.570 | 10.613 | 39.870 | 78.105 | 70 | 0.52 | 0.13 |
| Br | 1 | 2.587 | 10.551 | 39.933 | 78.139 | 74 | 0.55 | 0.14 |
| Br | 1 | 2.584 | 10.601 | 39.943 | 78.144 | 75 | 0.56 | 0.14 |
| Br | 1 | 2.589 | 10.590 | 39.939 | 78.141 | 74 | 0.55 | 0.14 |
| Br | 1 | 2.576 | 10.756 | 39.903 | 78.123 | 72 | 0.54 | 0.14 |
| Br | 1 | 2.576 | 10.761 | 39.908 | 78.125 | 72 | 0.54 | 0.14 |
| Br | 1 | 2.452 | 10.008 | 39.839 | 78.091 | 68 | 0.51 | 0.13 |
| Br | 1 | 2.452 | 10.008 | 39.837 | 78.090 | 68 | 0.51 | 0.13 |
| Br | 1 | 2.576 | 10.558 | 39.946 | 78.145 | 75 | 0.56 | 0.14 |
| Br | 1 | 2.598 | 10.628 | 39.942 | 78.143 | 75 | 0.56 | 0.14 |
| Br | 1 | 2.593 | 10.638 | 39.947 | 78.146 | 75 | 0.56 | 0.14 |
| Br | 1 | 2.473 | 10.006 | 39.826 | 78.085 | 67 | 0.50 | 0.13 |
| Br | 1 | 2.453 | 10.043 | 39.850 | 78.097 | 69 | 0.51 | 0.13 |
| Br | 1 | 2.499 | 10.530 | 39.908 | 78.125 | 72 | 0.54 | 0.14 |
| Br | 1 | 2.560 | 10.589 | 39.873 | 78.107 | 70 | 0.52 | 0.13 |
| Br | 1 | 2.573 | 10.596 | 39.958 | 78.152 | 76 | 0.56 | 0.14 |
| Sn | 1 | 2.576 | 14.144 | 40.960 | 78.664 | 210 | 0.71 | 0.18 |
| Sn | 1 | 2.533 | 14.042 | 40.941 | 78.654 | 208 | 0.70 | 0.18 |
| Sn | 1 | 2.573 | 14.149 | 40.962 | 78.665 | 210 | 0.71 | 0.18 |

### Limits

As a test, six supercells were drawn from the harmonic phonons' own distribution of displacements, with zero-point motion. This is the rms force that the harmonic constants miss in them, as a share of the whole, at the first of 100, 300 and 600 K where it passes 40%. A large share need not shift an element's mean frequency much.

| T (K) | All atoms of S111 | Li | Fe | Br | Sn |
| --- | --- | --- | --- | --- | --- |
| 300 | 33% | 48% | 32% | 32% | 22% |
| 600 | 45% | 62% | 45% | 43% | 34% |

The motion is harmonic, so the peaks are symmetric. These values have no error bar of their own. The potential has no spins, so magnetic order, its heat capacity and its coupling to the lattice are left out. In S111 45% of the rms force at 600 K isn't harmonic, so its values at that temperature and above are rough. For Li in S111 48% of the rms force isn't harmonic at 300 K, so that element's motion is rough from there. No separate long-range electric term is added to the phonons, so the splitting of longitudinal from transverse optical modes is missing at Γ and rough near it.

## Optical properties of Li4Fe2SnBr14 in polymorph S111

It is one ordered structure, in space group P1.

#### Set-up

The cell has 63 atoms, and these vectors in Å, which fix the axes x, y and z and all fractional coordinates: a₁ = (9.7934, -0.0017, -0.0226); a₂ = (-3.0519, 13.3789, -0.0059); a₃ = (-3.5000, -5.6251, 12.4013). The ground state is that of r²SCAN+rVV10 in VASP, at 600 eV on a 3×2×2 mesh, with 468 valence electrons. A Hubbard U − J of 2.2 eV on the d shell of Fe is added, as calculated in VASP for this composition, chosen within the range tried to match HSE06's moment, and the structure is kept as it was relaxed, without a U and with the relaxation's own spins. The spins are parallel, as in the relaxation, which need not be the lowest order.

```
       N       E                     dE             d eps       ncg     rms          rms(c)
DAV:   1     0.740670556501E+04    0.74067E+04   -0.18737E+05 17640   0.429E+03
DAV:   2     0.140984673103E+04   -0.59969E+04   -0.55113E+04 19200   0.126E+03
DAV:   3    -0.359987364352E+03   -0.17698E+04   -0.16189E+04 20040   0.589E+02
DAV:   4    -0.851689414084E+03   -0.49170E+03   -0.47443E+03 19905   0.397E+02
DAV:   5    -0.956884626773E+03   -0.10520E+03   -0.10361E+03 20100   0.216E+02
DAV:   6    -0.978776561762E+03   -0.21892E+02   -0.21665E+02 20160   0.832E+01    0.685E+01
DAV:   7    -0.825040187628E+03    0.15374E+03   -0.22933E+02 19245   0.169E+02    0.272E+01
DAV:   8    -0.826395568390E+03   -0.13554E+01   -0.49319E+01 20160   0.613E+01    0.223E+01
DAV:   9    -0.825750722370E+03    0.64485E+00   -0.12969E+01 20160   0.252E+01    0.183E+01
DAV:  10    -0.825409783684E+03    0.34094E+00   -0.96747E+00 18375   0.422E+01    0.984E+00
DAV:  11    -0.825639183503E+03   -0.22940E+00   -0.27615E+00 19590   0.138E+01    0.593E+00
DAV:  12    -0.825647749300E+03   -0.85658E-02   -0.81472E-01 19215   0.127E+01    0.308E+00
DAV:  13    -0.825620376756E+03    0.27373E-01   -0.24181E-01 19935   0.551E+00    0.195E+00
DAV:  14    -0.825627515196E+03   -0.71384E-02   -0.68066E-02 19095   0.249E+00    0.102E+00
DAV:  15    -0.825630270011E+03   -0.27548E-02   -0.38154E-02 18195   0.248E+00    0.803E-01
DAV:  16    -0.825632459414E+03   -0.21894E-02   -0.12639E-02 19905   0.690E-01    0.344E-01
DAV:  17    -0.825632222640E+03    0.23677E-03   -0.27739E-03 19185   0.514E-01    0.218E-01
DAV:  18    -0.825631978190E+03    0.24445E-03   -0.13618E-03 19110   0.284E-01    0.116E-01
DAV:  19    -0.825632024544E+03   -0.46354E-04   -0.37451E-04 18585   0.157E-01    0.630E-02
DAV:  20    -0.825632029879E+03   -0.53348E-05   -0.53378E-05 10260   0.102E-01
   1 F= -.82563203E+03 E0= -.82563203E+03  d E =-.520474E-26  mag=    29.9995
```

Its density was then held while many empty bands were found on other meshes. ε₂ is the sum of the squared dipoles of all the vertical transitions at each energy, broadened by Gaussians of 0.1 eV, since tetrahedra need too much memory in so large a cell. This treats electrons and holes as independent, so it has no excitons, no local fields and no transitions that need a phonon. These are the optical run's main settings.

```
ENCUT = 600
NBANDS = 691
ISMEAR = 0
SIGMA = 0.1
ISPIN = 2
LDAU = True
LDAUL = -1 2 -1 -1
LDAUU = 0.0 2.2 0.0 0.0
METAGGA = R2SCAN
LUSE_VDW = True
BPARAM = 11.95
CPARAM = 0.0093
ICHARG = 11
LOPTICS = True
OMEGAMAX = 120
NEDOS = 12001
CSHIFT = 1e-06
```

#### Convergence

On the 2×1×1 mesh VASP's real part begins with the static tensor:

```
  frequency dependent      REAL DIELECTRIC FUNCTION (independent particle, no local field effects) density-density
     E(ev)        X           Y           Z
    0.000000    4.741262    4.751686    4.673977
```

On the 2×2×1 mesh VASP's real part begins with the static tensor:

```
  frequency dependent      REAL DIELECTRIC FUNCTION (independent particle, no local field effects) density-density
     E(ev)        X           Y           Z
    0.000000    4.719384    4.705199    4.645762
```

| Mesh | Distinct points | Bands | Complete to (eV) | Least direct gap (eV) | ε₁(0) along x | Along y | Along z | Mean |
| --- | --- | --- | --- | --- | --- | --- | --- | --- |
| 2×1×1 | 2 | 720 | 25.22 | 1.845 | 4.740 | 4.751 | 4.673 | 4.721 |
| 2×2×1 | 4 | 720 | 25.17 | 1.828 | 4.718 | 4.704 | 4.645 | 4.689 |

A run is complete up to its top band's lowest level, measured from the valence top. VASP rounds the number of bands up to suit its processors, so two meshes can have unlike numbers. The finer mesh is the one used from here on. As a check, the static limit was also summed directly from the dipoles at the mesh's points, as ε = 1 + (8π e²/V) Σ w r²/ΔE, where r² is the squared dipole as a mean over x, y and z, with e² = 14.400 eV Å, V = 1623.05 Å³ and w each point's weight with its spins. That gives 4.689, against 4.690 from VASP. Up to 23 eV, where both runs are complete, this sum is 4.690 on the coarser mesh and 4.658 on the finer. The table shows how this sum and the oscillator strengths build up with the transitions' energy.

| Up to (eV) | ε₁(0) so far | Electrons' worth of strength |
| --- | --- | --- |
| 2 | 1.038 | 0.17 |
| 3 | 1.697 | 5.11 |
| 4 | 2.092 | 10.55 |
| 5 | 2.245 | 14.19 |
| 6 | 2.424 | 20.87 |
| 7 | 2.677 | 33.60 |
| 8 | 3.006 | 55.56 |
| 9 | 3.325 | 82.81 |
| 10 | 3.696 | 122.21 |
| 12 | 4.205 | 192.94 |
| 14 | 4.433 | 237.36 |
| 16 | 4.529 | 262.39 |
| 18 | 4.589 | 282.54 |
| 20 | 4.626 | 298.17 |
| 22 | 4.650 | 310.51 |
| 24 | 4.665 | 319.91 |
| 26 | 4.674 | 326.79 |
| 28 | 4.679 | 330.91 |
| 30 | 4.681 | 332.37 |
| all | 4.689 | 358.05 |

A complete set of bands would give about the cell's 468 electrons, so 110 are missing, all in transitions above 25.17 eV. One electron's strength at the energy ΔE adds (4π e² ħ²/mV)/ΔE² = 0.85 eV²/ΔE² to the static permittivity. So the permittivity here is too low, by at most 110 × 0.85/25.17² = 0.15, and by less as far as those transitions lie higher.

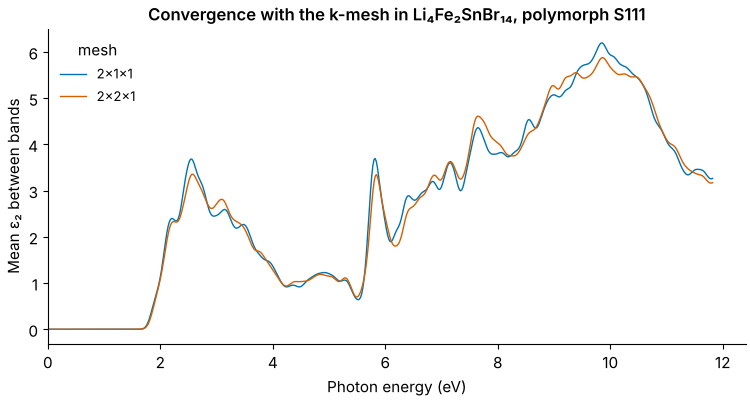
The mean ε₂ of transitions between bands on each k-mesh, as calculated, with no shift and no further smoothing.

#### The gap

The band edges were sought on the finer mesh and in a further run at the held density, at Γ and at the points where the band edges lay without a U. These are VASP's levels in eV round the gap, where the edges and the least direct gap lie.

```
 spin component 2
 k-point     1 :       0.0000    0.5000    0.0000
  band No.  band energies     occupation
    218       0.0654      1.00000
    219       0.1198      1.00000
    220       1.9475      0.00000
    221       1.9538      0.00000
 spin component 2
 k-point     2 :       0.0000    0.0000    0.5000
  band No.  band energies     occupation
    218       0.0519      1.00000
    219       0.0877      1.00000
    220       1.9422      0.00000
    221       1.9560      0.00000
```

So r²SCAN+rVV10+U has the valence top at (0, 0.5, 0), spin 2 and the conduction bottom at (0, 0, 0.5), spin 2, and its gap is 1.9422 − 0.1198 = 1.822 eV. The least direct gap is 1.828 eV, at (0, 0.5, 0), spin 2.

A semilocal functional tends to make gaps too narrow, so the levels were calculated again in the hybrid HSE06, with no U. A gap needs fewer k-points than a spectrum does. It was run at 500 eV on a 2×1×1 mesh, with the points where the band edges lay without a U added at no weight where the mesh lacks them. r²SCAN+U was run first with the same settings and no rVV10, to give the starting orbitals and a gap to compare with.

```
 spin component 1
 k-point     1 :       0.0000    0.0000    0.0000
  band No.  band energies     occupation
    248       0.0515      1.00000
    249       0.0847      1.00000
    250       2.4458      0.00000
    251       2.4682      0.00000
 k-point     2 :       0.5000    0.0000    0.0000
  band No.  band energies     occupation
    248       0.0600      1.00000
    249       0.0953      1.00000
    250       2.4409      0.00000
    251       2.4524      0.00000
 k-point     3 :       0.0000    0.0000    0.5000
  band No.  band energies     occupation
    248       0.0711      1.00000
    249       0.0998      1.00000
    250       2.4753      0.00000
    251       2.4896      0.00000
 spin component 2
 k-point     1 :       0.0000    0.0000    0.0000
  band No.  band energies     occupation
    218       0.0908      1.00000
    219       0.1112      1.00000
    220       1.9705      0.00000
    221       1.9748      0.00000
 k-point     2 :       0.5000    0.0000    0.0000
  band No.  band energies     occupation
    218       0.0918      1.00000
    219       0.1104      1.00000
    220       1.9663      0.00000
    221       1.9790      0.00000
 k-point     3 :       0.0000    0.0000    0.5000
  band No.  band energies     occupation
    218       0.0626      1.00000
    219       0.0969      1.00000
    220       1.9607      0.00000
    221       1.9776      0.00000
```

Its gap is 1.9607 − 0.1112 = 1.850 eV, and its least direct gap among these few points 1.856 eV. The hybrid then took these settings and cycles.

```
ENCUT = 500
NBANDS = 270
ISPIN = 2
GGA = PE
LHFCALC = True
HFSCREEN = 0.20787
PRECFOCK = Fast
```

```
       N       E                     dE             d eps       ncg     rms          rms(c)
DAV:   1    -0.295056260649E+03   -0.29506E+03   -0.77483E+00  4680   0.167E+01    0.246E+00
DAV:   2    -0.295120058397E+03   -0.63798E-01   -0.63261E-01  6390   0.582E+00    0.188E+00
DAV:   3    -0.295112414680E+03    0.76437E-02   -0.33755E-02  5520   0.205E+00    0.134E+00
DAV:   4    -0.295106203759E+03    0.62109E-02   -0.14114E-02  4500   0.581E-01    0.954E-01
DAV:   5    -0.295104165279E+03    0.20385E-02   -0.99969E-03  3480   0.619E-01    0.687E-01
DAV:   6    -0.295104726412E+03   -0.56113E-03   -0.96999E-03  3570   0.442E-01    0.496E-01
DAV:   7    -0.295105021463E+03   -0.29505E-03   -0.97488E-04  2400   0.418E-01
   1 F= -.29510502E+03 E0= -.29510502E+03  d E =-.108879E-11  mag=    30.0000
```

These are its levels at every point that was run.

```
 spin component 1
 k-point     1 :       0.0000    0.0000    0.0000
  band No.  band energies     occupation
    248      -0.4137      1.00000
    249      -0.3764      1.00000
    250       2.6804      0.00000
    251       2.7131      0.00000
 k-point     2 :       0.5000    0.0000    0.0000
  band No.  band energies     occupation
    248      -0.4080      1.00000
    249      -0.3623      1.00000
    250       2.6837      0.00000
    251       2.6950      0.00000
 k-point     3 :       0.0000    0.0000    0.5000
  band No.  band energies     occupation
    248      -0.3941      1.00000
    249      -0.3581      1.00000
    250       2.7181      0.00000
    251       2.7328      0.00000
 spin component 2
 k-point     1 :       0.0000    0.0000    0.0000
  band No.  band energies     occupation
    218      -0.3112      1.00000
    219      -0.2870      1.00000
    220       2.2009      0.00000
    221       2.2169      0.00000
 k-point     2 :       0.5000    0.0000    0.0000
  band No.  band energies     occupation
    218      -0.3244      1.00000
    219      -0.3121      1.00000
    220       2.2016      0.00000
    221       2.2126      0.00000
 k-point     3 :       0.0000    0.0000    0.5000
  band No.  band energies     occupation
    218      -0.3589      1.00000
    219      -0.3071      1.00000
    220       2.2033      0.00000
    221       2.2188      0.00000
```

The valence top lies at Γ in spin 2 and the conduction bottom at Γ in spin 2, so the gap is 2.2009 − (-0.2870) = 2.488 eV. Among these points the least direct gap is 2.488 eV, at Γ. At the same settings the hybrid thus changes the gap by +0.638 eV. Those settings, with no rVV10, a lower cutoff and fewer points, take the gap from r²SCAN+rVV10+U's 1.822 to 1.849 eV, which no error bar here covers. Against the gap of the spectrum's own bands, HSE06's lies 2.4879 − 1.8224 = 0.6655 eV higher. Moving all their empty levels up by that puts their least direct gap at 1.828 + 0.665 = 2.49 eV.

These are the gaps within each spin, from the levels of those two runs.

| Spin | r²SCAN+U (eV) | HSE06 (eV) | Change |
| --- | --- | --- | --- |
| 1 | 2.341 | 3.038 | +0.697 |
| 2 | 1.850 | 2.488 | +0.638 |

For an error bar both were run again on a 1×1×1 mesh. First r²SCAN+U, then HSE06:

```
 spin component 2
 k-point     1 :       0.0000    0.0000    0.0000
  band No.  band energies     occupation
    218       0.0910      1.00000
    219       0.1112      1.00000
    220       1.9687      0.00000
    221       1.9770      0.00000
 spin component 2
 k-point     2 :       0.0000    0.0000    0.5000
  band No.  band energies     occupation
    218       0.0629      1.00000
    219       0.0967      1.00000
    220       1.9627      0.00000
    221       1.9783      0.00000
```

```
 spin component 2
 k-point     1 :       0.0000    0.0000    0.0000
  band No.  band energies     occupation
    218      -0.3145      1.00000
    219      -0.2934      1.00000
    220       2.2016      0.00000
    221       2.2237      0.00000
```

Here the gaps are 1.9627 − 0.1112 = 1.851 eV and 2.2016 − (-0.2934) = 2.495 eV, so the hybrid's change is +0.644 eV. HSE06's gaps on the two meshes differ by |2.4879 − 2.4950| = 0.0071 eV.

Heavy atoms' orbitals make up part of the band edges, so r²SCAN+U was also run with spinors and spin–orbit coupling, self-consistently on a 2×1×1 mesh with the points where the band edges lay without a U added, and with the spins along z. These are the edges without the coupling, and then with it, where each level holds one electron.

```
 spin component 2
 k-point     1 :       0.0000    0.0000    0.0000
  band No.  band energies     occupation
    218       0.0908      1.00000
    219       0.1111      1.00000
    220       1.9705      0.00000
    221       1.9748      0.00000
 spin component 2
 k-point     3 :       0.0000    0.0000    0.5000
  band No.  band energies     occupation
    218       0.0625      1.00000
    219       0.0969      1.00000
    220       1.9607      0.00000
    221       1.9775      0.00000
```

```
 k-point     1 :       0.0000    0.0000    0.0000
  band No.  band energies     occupation
    465       0.1392      1.00000
    466       0.1685      1.00000
    467       0.1918      1.00000
    468       0.2232      1.00000
    469       1.9671      0.00000
    470       1.9853      0.00000
    471       1.9981      0.00000
    472       2.0280      0.00000
 k-point     3 :       0.0000    0.0000    0.5000
  band No.  band energies     occupation
    465       0.1025      1.00000
    466       0.1313      1.00000
    467       0.1753      1.00000
    468       0.1797      1.00000
    469       1.9612      0.00000
    470       1.9840      0.00000
    471       2.0136      0.00000
    472       2.0210      0.00000
```

The gap goes from 1.9607 − 0.1111 = 1.850 eV to 1.9612 − 0.2232 = 1.738 eV, a change of -0.112 eV. Added to HSE06's gap, that gives 2.38 eV. The spectrum below leaves the coupling out.

#### Which transitions are allowed

A transition's oscillator strength along an axis is f = ΔE |r|² / (ħ²/2m), with r the dipole between its two states, read from VASP's file WAVEDER. It is added up over degenerate levels, for one spin. ħ²/2m is 3.810 eV Å². Here and below, physical constants are CODATA's. V1 is the highest filled band and C1 the lowest empty one. Here a transition counts as allowed if f reaches 0.05 along some axis, as forbidden if it stays under 0.001, and as weak in between. These are the lowest at the points of the further run, among those from at most the 11 highest filled bands to at most the 7 lowest empty ones, with r²SCAN+rVV10+U's own energies.

At (0, 0.5, 0):

| ΔE (eV) | Spin | From | To | r² along x, y, z (Å²) | f along x | f along y | f along z | Kind |
| --- | --- | --- | --- | --- | --- | --- | --- | --- |
| 1.828 | 2 | V1 (Br p 97%) | C1 (Fe d 93%) | 0.0037, 0.0080, 0.0023 | 0.0018 | 0.0038 | 0.0011 | weak |
| 1.834 | 2 | V1 (Br p 97%) | C2 (Fe d 93%) | 0.0000, 0.0104, 0.0001 | 0.0000 | 0.0050 | 0.0001 | weak |
| 1.872 | 2 | V1 (Br p 97%) | C3 (Fe d 89%) | 0.0086, 0.0432, 0.0005 | 0.0042 | 0.0212 | 0.0003 | weak |
| 1.876 | 2 | V1 (Br p 97%) | C4 (Fe d 90%) | 0.0053, 0.0051, 0.0041 | 0.0026 | 0.0025 | 0.0020 | weak |
| 1.882 | 2 | V2 (Br p 99%) | C1 (Fe d 93%) | 0.0078, 0.0000, 0.0190 | 0.0039 | 0.0000 | 0.0094 | weak |
| 1.884 | 2 | V1 (Br p 97%) | C5 (Fe d 91%) | 0.0040, 0.0036, 0.0025 | 0.0020 | 0.0018 | 0.0012 | weak |
| 1.888 | 2 | V2 (Br p 99%) | C2 (Fe d 93%) | 0.0106, 0.0004, 0.0017 | 0.0053 | 0.0002 | 0.0009 | weak |
| 1.895 | 2 | V3 (Br p 97%) | C1 (Fe d 93%) | 0.0002, 0.0027, 0.0033 | 0.0001 | 0.0014 | 0.0017 | weak |
| 1.901 | 2 | V3 (Br p 97%) | C2 (Fe d 93%) | 0.0054, 0.0223, 0.0002 | 0.0027 | 0.0111 | 0.0001 | weak |
| 1.909 | 2 | V1 (Br p 97%) | C6 (Fe d 90%) | 0.0159, 0.0227, 0.0389 | 0.0080 | 0.0114 | 0.0195 | weak |
| 1.921 | 2 | V1 (Br p 97%) | C7 (Fe d 89%) | 0.0412, 0.0021, 0.0236 | 0.0208 | 0.0010 | 0.0119 | weak |
| 1.926 | 2 | V2 (Br p 99%) | C3 (Fe d 89%) | 0.0063, 0.0065, 0.0649 | 0.0032 | 0.0033 | 0.0328 | weak |

At (0, 0, 0.5):

| ΔE (eV) | Spin | From | To | r² along x, y, z (Å²) | f along x | f along y | f along z | Kind |
| --- | --- | --- | --- | --- | --- | --- | --- | --- |
| 1.854 | 2 | V1 (Br p 97%) | C1 (Fe d 93%) | 0.0047, 0.0015, 0.0110 | 0.0023 | 0.0007 | 0.0053 | weak |
| 1.868 | 2 | V1 (Br p 97%) | C2 (Fe d 93%) | 0.0047, 0.0221, 0.0020 | 0.0023 | 0.0109 | 0.0010 | weak |
| 1.890 | 2 | V2 (Br p 98%) | C1 (Fe d 93%) | 0.0000, 0.0124, 0.0061 | 0.0000 | 0.0062 | 0.0030 | weak |
| 1.904 | 2 | V1 (Br p 97%) | C3 (Fe d 89%) | 0.0160, 0.0307, 0.0062 | 0.0080 | 0.0154 | 0.0031 | weak |
| 1.904 | 2 | V2 (Br p 98%) | C2 (Fe d 93%) | 0.0031, 0.0005, 0.0003 | 0.0016 | 0.0002 | 0.0001 | weak |
| 1.908 | 2 | V1 (Br p 97%) | C4 (Fe d 90%) | 0.0038, 0.0201, 0.0022 | 0.0019 | 0.0101 | 0.0011 | weak |
| 1.917 | 2 | V1 (Br p 97%) | C5 (Fe d 91%) | 0.0053, 0.0111, 0.0328 | 0.0027 | 0.0056 | 0.0165 | weak |
| 1.940 | 2 | V2 (Br p 98%) | C3 (Fe d 89%) | 0.0006, 0.0001, 0.0510 | 0.0003 | 0.0000 | 0.0260 | weak |
| 1.944 | 2 | V2 (Br p 98%) | C4 (Fe d 90%) | 0.0042, 0.0000, 0.0016 | 0.0022 | 0.0000 | 0.0008 | weak |
| 1.946 | 2 | V3 (Br p 97%) | C1 (Fe d 93%) | 0.0108, 0.0048, 0.0031 | 0.0055 | 0.0024 | 0.0016 | weak |
| 1.948 | 2 | V1 (Br p 97%) | C6 (Fe d 91%) | 0.0248, 0.0015, 0.0013 | 0.0127 | 0.0008 | 0.0006 | weak |
| 1.952 | 2 | V2 (Br p 98%) | C5 (Fe d 91%) | 0.0050, 0.0009, 0.0126 | 0.0026 | 0.0005 | 0.0065 | weak |

At Γ:

| ΔE (eV) | Spin | From | To | r² along x, y, z (Å²) | f along x | f along y | f along z | Kind |
| --- | --- | --- | --- | --- | --- | --- | --- | --- |
| 1.845 | 2 | V1 (Br p 97%) | C1 (Fe d 92%) | 0.0081, 0.0543, 0.0138 | 0.0039 | 0.0263 | 0.0067 | weak |
| 1.854 | 2 | V1 (Br p 97%) | C2 (Fe d 93%) | 0.0006, 0.0076, 0.0018 | 0.0003 | 0.0037 | 0.0009 | weak |
| 1.864 | 2 | V2 (Br p 97%) | C1 (Fe d 92%) | 0.0151, 0.0056, 0.1511 | 0.0074 | 0.0027 | 0.0740 | allowed |
| 1.871 | 2 | V1 (Br p 97%) | C3 (Fe d 91%) | 0.0789, 0.0017, 0.0013 | 0.0387 | 0.0008 | 0.0007 | weak |
| 1.873 | 2 | V2 (Br p 97%) | C2 (Fe d 93%) | 0.0006, 0.0043, 0.0001 | 0.0003 | 0.0021 | 0.0001 | weak |
| 1.891 | 2 | V2 (Br p 97%) | C3 (Fe d 91%) | 0.0021, 0.0075, 0.0286 | 0.0010 | 0.0037 | 0.0142 | weak |
| 1.905 | 2 | V1 (Br p 97%) | C4 (Fe d 90%) | 0.0003, 0.1265, 0.0299 | 0.0001 | 0.0632 | 0.0149 | allowed |
| 1.909 | 2 | V1 (Br p 97%) | C5 (Fe d 90%) | 0.0344, 0.0030, 0.0040 | 0.0173 | 0.0015 | 0.0020 | weak |
| 1.913 | 2 | V3 (Br p 98%) | C1 (Fe d 92%) | 0.0241, 0.0068, 0.0193 | 0.0121 | 0.0034 | 0.0097 | weak |
| 1.921 | 2 | V3 (Br p 98%) | C2 (Fe d 93%) | 0.0010, 0.0000, 0.0030 | 0.0005 | 0.0000 | 0.0015 | weak |
| 1.924 | 2 | V2 (Br p 97%) | C4 (Fe d 90%) | 0.0006, 0.0000, 0.0419 | 0.0003 | 0.0000 | 0.0212 | weak |
| 1.929 | 2 | V2 (Br p 97%) | C5 (Fe d 90%) | 0.0001, 0.0005, 0.0020 | 0.0000 | 0.0003 | 0.0010 | weak |

The lowest transition, at (0, 0.5, 0), goes from Br p 97% to Fe d 93%. It is weak, with f = 0.004 along y. The lowest allowed one at the points listed lies 0.036 eV higher, at Γ.

#### The spectrum

These are rows of VASP's imaginary part, every 0.1 eV and then every 0.5, on the 2×2×1 mesh, from just under the gap, before any shift.

```
  frequency dependent IMAGINARY DIELECTRIC FUNCTION (independent particle, no local field effects) density-density
     E(ev)      X         Y         Z
    1.600000    0.000099    0.000182    0.000166
    1.700000    0.008033    0.011809    0.013683
    1.800000    0.116302    0.154947    0.199425
    1.900000    0.452748    0.583696    0.705881
    2.000000    1.091796    0.984577    1.173703
    2.100000    2.195260    1.405251    1.784081
    2.200000    2.979816    1.913133    1.993854
    2.300000    2.761683    2.300456    1.886282
    2.400000    2.892490    2.737143    2.279425
    2.500000    3.211080    3.377213    2.965261
    2.600000    3.323567    3.497767    3.206223
    2.700000    3.121454    3.145969    3.004905
    2.800000    2.858610    2.933623    2.689237
    2.900000    2.643583    2.639531    2.532718
    3.000000    2.640871    2.810357    2.675120
    3.100000    2.590463    2.995945    2.836446
    3.200000    2.467273    2.759231    2.624332
    3.300000    2.421683    2.544301    2.195997
    3.400000    2.540270    2.396848    1.953416
    3.500000    2.307689    2.289337    1.906618
    3.600000    2.052587    1.922556    1.746586
    3.700000    1.798106    1.745819    1.569607
    3.800000    1.635702    1.658239    1.605676
    3.900000    1.451550    1.482570    1.438659
    4.000000    1.228176    1.356563    1.268081
    4.100000    0.965918    1.167426    1.175566
    4.200000    0.858306    0.973398    1.022347
    4.300000    0.917358    0.954407    1.020058
    4.400000    0.941431    1.008071    1.159329
    4.500000    0.962430    1.036887    1.104606
    4.600000    1.077546    1.039256    1.014552
    4.700000    1.181192    1.121941    1.008832
    4.800000    1.284635    1.194997    1.074073
    4.900000    1.286781    1.194092    1.064122
    5.000000    1.253630    1.172194    1.026060
    5.100000    1.076446    1.223520    0.981512
    5.200000    0.988375    1.147418    1.004190
    5.300000    1.055152    1.168641    1.100877
    5.400000    0.796725    0.878999    0.953255
    5.500000    0.613582    0.581736    0.853283
    5.600000    0.897832    0.679155    1.295368
    5.700000    2.025552    1.570592    1.903805
    5.800000    3.311513    3.750988    2.506981
    5.900000    2.741086    3.930346    2.615164
    6.000000    2.240454    2.181645    2.864422
    6.100000    1.838299    1.414971    2.521810
    6.200000    1.701981    1.516884    2.206073
    6.300000    1.949282    1.909622    2.386137
    6.400000    2.431870    2.401172    2.795287
    6.500000    2.600697    2.544453    2.859095
    6.600000    2.638158    2.705604    3.115762
    6.700000    2.850933    2.749796    3.186547
    6.800000    3.355460    2.959385    3.342555
    6.900000    3.484368    2.984791    3.460152
    7.000000    3.280661    3.008119    3.480907
    7.100000    3.539556    3.518380    3.560797
    7.200000    3.347279    3.964697    3.400696
    7.300000    3.066042    3.714460    3.115791
    7.400000    3.242585    3.710003    3.131160
    7.500000    3.943367    4.098520    3.665685
    7.600000    4.433722    4.712595    4.456631
    7.700000    4.162667    5.177551    4.390392
    7.800000    3.795288    5.235383    4.115806
    7.900000    3.786742    4.617443    3.952042
    8.000000    4.098889    4.127750    3.847618
    8.100000    4.243744    3.739196    3.722517
    8.200000    4.143718    3.392290    3.764869
    8.300000    4.161987    3.349173    3.761055
    8.400000    4.209798    3.631111    3.809822
    8.500000    4.194151    4.079391    4.139950
    8.600000    4.192856    4.311479    4.351099
    8.700000    4.285530    4.665374    4.283562
    8.800000    4.480396    5.074672    4.604377
    8.900000    4.731471    5.402720    5.133167
    9.000000    4.817550    5.451064    5.499285
    9.100000    4.811506    5.604716    5.274464
    9.200000    5.336829    5.928675    5.078909
    9.300000    5.736528    5.739844    4.977088
    9.400000    5.810463    5.519660    5.320673
    9.500000    5.537197    5.499205    5.284161
    9.600000    5.613330    5.341511    5.408892
    9.700000    5.634558    5.356879    5.751670
    9.800000    5.694288    5.719857    6.013368
    9.900000    5.803907    5.803862    5.927924
   10.000000    5.648971    5.730672    5.632568
   10.100000    5.612667    5.495724    5.549185
   10.200000    5.616363    5.333026    5.611241
   10.300000    5.474035    5.312442    5.729613
   10.400000    5.461635    5.183455    5.741472
   10.500000    5.319182    5.180607    5.818770
   10.600000    5.082702    5.073156    5.606576
   10.700000    4.984684    4.771848    5.351511
   10.800000    4.820123    4.385080    4.912901
   10.900000    4.603056    4.135117    4.330233
   11.000000    4.266202    3.950581    4.095380
   11.100000    4.090703    3.870132    4.018252
   11.200000    4.014309    3.737582    3.815996
   11.300000    3.703041    3.484182    3.601879
   11.400000    3.349466    3.457199    3.556929
   11.500000    3.326181    3.363573    3.457655
   11.600000    3.299393    3.223421    3.482556
   11.700000    3.232130    3.134919    3.353612
   11.800000    3.213880    3.130815    3.163847
   12.000000    3.272508    3.443759    3.108177
   12.500000    2.730243    2.811564    2.847382
   13.000000    2.327318    2.315504    2.196781
   13.500000    1.847738    1.853374    1.686394
   14.000000    1.484663    1.443000    1.478384
   14.500000    1.268565    1.161492    1.149679
   15.000000    1.174434    1.053111    1.068787
   15.500000    1.058850    0.983352    1.056962
   16.000000    0.991467    0.997315    1.054531
   16.500000    0.909688    0.890308    0.941208
   17.000000    0.759700    0.757582    0.796682
   17.500000    0.639842    0.663938    0.664921
   18.000000    0.637922    0.614371    0.638908
   18.500000    0.572849    0.565445    0.627155
   19.000000    0.501199    0.570820    0.539274
   19.500000    0.498747    0.554881    0.484575
   20.000000    0.462898    0.459966    0.449450
   20.500000    0.443755    0.463478    0.387824
   21.000000    0.422065    0.389189    0.386782
   21.500000    0.384330    0.372165    0.367673
   22.000000    0.325584    0.301957    0.321149
   22.500000    0.316308    0.261739    0.318198
   23.000000    0.284459    0.273826    0.299769
   23.500000    0.235272    0.249015    0.242538
   24.000000    0.201893    0.226340    0.224475
```

Every transition under 30 eV was moved up by the 0.665 eV that brings the gap to HSE06's, with its dipole kept, and ε₁ was found again. That takes the mean static permittivity from 4.69 to 4.29, with principal values from 4.20 to 4.36.

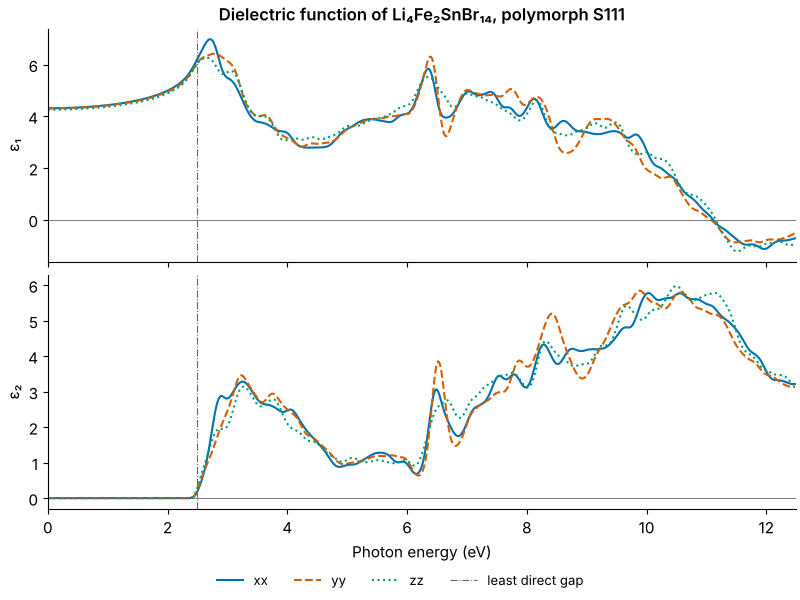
The real (top) and imaginary (bottom) diagonal parts of the dielectric tensor from independent transitions in r²SCAN+rVV10+U, moved up by 0.67 eV to HSE06's gap, smoothed by 0.05 eV.

The table gives the tensor that results, in the axes above, each value as a mean over 0.02 eV. The complex index is n + ik = √ε, the absorption coefficient is α = 4πk/λ, and the reflectance face on is |(√ε − 1)/(√ε + 1)|². In the table n, k and α are those of the mean of the tensor's diagonal, and R is the mean over its three principal polarisations.

| Energy (eV) | ε₁ xx | ε₁ yy | ε₁ zz | ε₁ xy | ε₁ xz | ε₁ yz | ε₂ xx | ε₂ yy | ε₂ zz | ε₂ xy | ε₂ xz | ε₂ yz | n | k | α (1/µm) | R (%) |
| --- | --- | --- | --- | --- | --- | --- | --- | --- | --- | --- | --- | --- | --- | --- | --- | --- |
| 0.0 | 4.31 | 4.30 | 4.26 | 0.02 | 0.07 | -0.01 | 0.00 | 0.00 | 0.00 | 0.00 | 0.00 | 0.00 | 2.071 | 0.000 | 0.00 | 12.2 |
| 0.5 | 4.34 | 4.33 | 4.28 | 0.03 | 0.07 | -0.01 | 0.00 | 0.00 | 0.00 | 0.00 | 0.00 | 0.00 | 2.078 | 0.000 | 0.00 | 12.3 |
| 1.0 | 4.43 | 4.42 | 4.37 | 0.03 | 0.08 | -0.01 | 0.00 | 0.00 | 0.00 | 0.00 | 0.00 | 0.00 | 2.099 | 0.000 | 0.00 | 12.6 |
| 1.5 | 4.62 | 4.60 | 4.54 | 0.03 | 0.09 | -0.01 | 0.00 | 0.00 | 0.00 | 0.00 | 0.00 | 0.00 | 2.141 | 0.000 | 0.00 | 13.2 |
| 1.6 | 4.67 | 4.65 | 4.59 | 0.03 | 0.09 | -0.01 | 0.00 | 0.00 | 0.00 | 0.00 | 0.00 | 0.00 | 2.153 | 0.000 | 0.00 | 13.4 |
| 1.7 | 4.73 | 4.71 | 4.65 | 0.04 | 0.10 | -0.01 | 0.00 | 0.00 | 0.00 | 0.00 | 0.00 | 0.00 | 2.167 | 0.000 | 0.00 | 13.6 |
| 1.8 | 4.80 | 4.77 | 4.71 | 0.04 | 0.10 | -0.01 | 0.00 | 0.00 | 0.00 | 0.00 | 0.00 | 0.00 | 2.183 | 0.000 | 0.00 | 13.8 |
| 1.9 | 4.89 | 4.85 | 4.79 | 0.04 | 0.11 | -0.01 | 0.00 | 0.00 | 0.00 | 0.00 | 0.00 | 0.00 | 2.201 | 0.000 | 0.00 | 14.1 |
| 2.0 | 4.99 | 4.95 | 4.88 | 0.04 | 0.11 | -0.01 | 0.00 | 0.00 | 0.00 | 0.00 | 0.00 | 0.00 | 2.222 | 0.000 | 0.00 | 14.4 |
| 2.1 | 5.11 | 5.06 | 5.00 | 0.04 | 0.12 | -0.01 | 0.00 | 0.00 | 0.00 | 0.00 | 0.00 | 0.00 | 2.249 | 0.000 | 0.00 | 14.8 |
| 2.2 | 5.26 | 5.20 | 5.14 | 0.04 | 0.13 | 0.00 | 0.00 | 0.00 | 0.00 | 0.00 | 0.00 | 0.00 | 2.281 | 0.000 | 0.00 | 15.2 |
| 2.3 | 5.47 | 5.40 | 5.34 | 0.04 | 0.14 | 0.01 | 0.00 | 0.00 | 0.00 | 0.00 | 0.00 | 0.00 | 2.324 | 0.000 | 0.00 | 15.9 |
| 2.4 | 5.78 | 5.70 | 5.67 | 0.03 | 0.15 | 0.04 | 0.00 | 0.00 | 0.00 | 0.00 | 0.00 | 0.00 | 2.391 | 0.000 | 0.00 | 16.8 |
| 2.5 | 6.23 | 6.10 | 6.09 | 0.02 | 0.17 | 0.03 | 0.21 | 0.28 | 0.35 | -0.06 | 0.00 | 0.12 | 2.478 | 0.057 | 1.43 | 18.1 |
| 2.6 | 6.69 | 6.29 | 6.25 | 0.11 | 0.19 | -0.10 | 0.63 | 0.74 | 0.87 | -0.17 | 0.02 | 0.13 | 2.536 | 0.147 | 3.87 | 19.0 |
| 2.7 | 7.06 | 6.37 | 6.29 | 0.35 | 0.21 | -0.14 | 1.43 | 1.10 | 1.38 | -0.07 | 0.03 | 0.08 | 2.576 | 0.253 | 6.92 | 19.8 |
| 2.8 | 6.77 | 6.45 | 5.98 | 0.32 | 0.22 | -0.21 | 2.57 | 1.58 | 1.93 | 0.25 | 0.04 | 0.02 | 2.560 | 0.396 | 11.23 | 20.2 |
| 2.9 | 5.77 | 6.31 | 5.58 | 0.05 | 0.31 | -0.22 | 2.96 | 2.07 | 1.96 | 0.25 | 0.03 | -0.13 | 2.472 | 0.471 | 13.85 | 19.5 |
| 3.0 | 5.47 | 6.13 | 5.71 | 0.09 | 0.39 | -0.09 | 2.73 | 2.44 | 1.96 | 0.14 | 0.16 | -0.25 | 2.451 | 0.485 | 14.75 | 19.3 |
| 3.1 | 5.34 | 5.96 | 5.79 | 0.08 | 0.40 | 0.12 | 3.01 | 2.95 | 2.51 | 0.26 | 0.36 | -0.16 | 2.455 | 0.575 | 18.08 | 19.9 |
| 3.2 | 4.90 | 5.29 | 5.29 | -0.13 | 0.14 | 0.03 | 3.27 | 3.53 | 3.11 | 0.22 | 0.55 | 0.00 | 2.376 | 0.695 | 22.55 | 20.0 |
| 3.3 | 4.35 | 4.47 | 4.58 | -0.06 | -0.08 | -0.02 | 3.29 | 3.35 | 3.15 | -0.03 | 0.37 | -0.09 | 2.236 | 0.730 | 24.41 | 18.8 |
| 3.4 | 3.94 | 4.17 | 4.12 | 0.17 | -0.07 | 0.04 | 3.04 | 3.07 | 2.92 | 0.09 | 0.24 | -0.10 | 2.139 | 0.705 | 24.28 | 17.3 |
| 3.5 | 3.77 | 3.96 | 3.99 | 0.07 | 0.00 | 0.09 | 2.76 | 2.81 | 2.60 | 0.28 | 0.14 | -0.09 | 2.081 | 0.654 | 23.21 | 16.1 |
| 3.6 | 3.76 | 4.06 | 4.03 | -0.03 | 0.15 | 0.12 | 2.64 | 2.65 | 2.58 | 0.26 | 0.25 | -0.01 | 2.085 | 0.629 | 22.95 | 15.9 |
| 3.7 | 3.64 | 3.98 | 3.90 | -0.10 | -0.01 | 0.05 | 2.63 | 2.93 | 2.75 | 0.29 | 0.39 | 0.04 | 2.071 | 0.668 | 25.05 | 16.2 |
| 3.8 | 3.49 | 3.51 | 3.46 | -0.21 | -0.12 | 0.04 | 2.56 | 2.95 | 2.82 | 0.26 | 0.29 | -0.03 | 1.992 | 0.697 | 26.83 | 15.7 |
| 3.9 | 3.41 | 3.26 | 3.07 | -0.29 | -0.13 | 0.10 | 2.41 | 2.66 | 2.45 | 0.20 | 0.23 | 0.02 | 1.917 | 0.654 | 25.84 | 14.3 |
| 4.0 | 3.40 | 3.16 | 3.07 | -0.38 | -0.09 | 0.07 | 2.47 | 2.49 | 2.07 | 0.06 | 0.16 | 0.08 | 1.896 | 0.619 | 25.09 | 13.6 |
| 4.1 | 3.06 | 3.05 | 3.17 | -0.31 | -0.02 | 0.03 | 2.51 | 2.37 | 1.93 | -0.10 | 0.25 | 0.11 | 1.861 | 0.610 | 25.34 | 13.0 |
| 4.2 | 2.83 | 2.82 | 3.12 | -0.25 | -0.16 | -0.06 | 2.20 | 2.18 | 1.88 | -0.15 | 0.33 | 0.10 | 1.805 | 0.578 | 24.60 | 12.1 |
| 4.3 | 2.78 | 2.85 | 3.08 | -0.15 | -0.28 | -0.06 | 1.95 | 1.79 | 1.65 | -0.26 | 0.20 | 0.01 | 1.778 | 0.506 | 22.06 | 10.9 |
| 4.4 | 2.80 | 2.98 | 3.22 | 0.03 | -0.19 | -0.01 | 1.75 | 1.74 | 1.59 | -0.24 | 0.10 | 0.02 | 1.795 | 0.472 | 21.03 | 10.7 |
| 4.5 | 2.78 | 2.92 | 3.13 | 0.11 | -0.19 | -0.02 | 1.58 | 1.61 | 1.58 | -0.10 | 0.17 | 0.05 | 1.773 | 0.448 | 20.41 | 10.2 |
| 4.6 | 2.80 | 2.96 | 3.11 | 0.06 | -0.28 | -0.06 | 1.39 | 1.45 | 1.36 | -0.01 | 0.14 | 0.06 | 1.765 | 0.397 | 18.52 | 9.6 |
| 4.7 | 2.85 | 2.98 | 3.21 | 0.03 | -0.29 | -0.10 | 1.14 | 1.30 | 1.23 | 0.00 | 0.03 | 0.01 | 1.770 | 0.345 | 16.45 | 9.2 |
| 4.8 | 3.08 | 3.07 | 3.28 | 0.00 | -0.23 | -0.04 | 0.90 | 1.09 | 1.13 | 0.01 | 0.00 | -0.02 | 1.796 | 0.289 | 14.07 | 9.1 |
| 4.9 | 3.37 | 3.30 | 3.45 | -0.02 | -0.25 | -0.05 | 0.87 | 0.94 | 0.99 | 0.01 | -0.01 | 0.02 | 1.854 | 0.253 | 12.54 | 9.7 |
| 5.0 | 3.51 | 3.51 | 3.65 | -0.04 | -0.26 | -0.08 | 0.94 | 0.97 | 1.09 | 0.00 | -0.10 | -0.01 | 1.904 | 0.263 | 13.32 | 10.4 |
| 5.1 | 3.63 | 3.62 | 3.61 | -0.04 | -0.19 | -0.06 | 0.93 | 1.01 | 1.15 | -0.04 | -0.16 | -0.04 | 1.922 | 0.268 | 13.88 | 10.7 |
| 5.2 | 3.80 | 3.71 | 3.63 | -0.01 | -0.12 | -0.05 | 1.00 | 1.04 | 1.06 | -0.07 | -0.18 | -0.04 | 1.945 | 0.266 | 14.02 | 11.0 |
| 5.3 | 3.87 | 3.83 | 3.75 | 0.02 | -0.07 | -0.02 | 1.11 | 1.06 | 1.00 | -0.06 | -0.18 | -0.08 | 1.972 | 0.268 | 14.42 | 11.4 |
| 5.4 | 3.90 | 3.89 | 3.88 | 0.06 | -0.01 | 0.04 | 1.22 | 1.15 | 1.03 | -0.08 | -0.19 | -0.02 | 1.993 | 0.285 | 15.58 | 11.8 |
| 5.5 | 3.86 | 3.90 | 3.92 | 0.14 | 0.09 | 0.00 | 1.28 | 1.20 | 1.08 | -0.03 | -0.14 | 0.04 | 1.996 | 0.297 | 16.58 | 11.9 |
| 5.6 | 3.82 | 3.92 | 3.96 | 0.14 | 0.11 | -0.06 | 1.28 | 1.18 | 1.04 | 0.06 | -0.03 | 0.01 | 1.996 | 0.292 | 16.58 | 11.9 |
| 5.7 | 3.76 | 4.01 | 4.06 | 0.12 | 0.03 | -0.04 | 1.22 | 1.20 | 1.01 | 0.13 | 0.03 | -0.01 | 2.006 | 0.285 | 16.44 | 12.0 |
| 5.8 | 3.85 | 3.99 | 4.20 | 0.04 | -0.05 | -0.07 | 1.00 | 1.20 | 0.97 | 0.19 | 0.01 | -0.01 | 2.020 | 0.261 | 15.37 | 12.1 |
| 5.9 | 4.08 | 4.09 | 4.38 | -0.02 | -0.06 | -0.05 | 1.03 | 1.14 | 1.04 | 0.18 | -0.09 | -0.09 | 2.062 | 0.260 | 15.56 | 12.7 |
| 6.0 | 4.06 | 4.06 | 4.40 | -0.11 | 0.03 | 0.06 | 1.00 | 1.11 | 1.09 | 0.18 | -0.11 | -0.06 | 2.059 | 0.259 | 15.73 | 12.6 |
| 6.1 | 4.32 | 4.23 | 4.60 | -0.16 | 0.07 | 0.07 | 0.70 | 0.75 | 0.89 | 0.05 | -0.09 | 0.06 | 2.101 | 0.185 | 11.46 | 12.9 |
| 6.2 | 4.97 | 4.87 | 5.16 | -0.03 | 0.13 | 0.01 | 0.66 | 0.59 | 0.98 | 0.02 | 0.00 | 0.21 | 2.242 | 0.166 | 10.42 | 14.9 |
| 6.3 | 5.75 | 5.77 | 5.51 | -0.01 | -0.05 | -0.30 | 1.18 | 0.85 | 1.51 | 0.18 | 0.11 | 0.25 | 2.395 | 0.246 | 15.74 | 17.4 |
| 6.4 | 5.91 | 6.60 | 5.56 | -0.27 | -0.21 | -0.57 | 2.58 | 2.30 | 2.13 | 0.23 | -0.16 | -0.08 | 2.498 | 0.468 | 30.34 | 19.7 |
| 6.5 | 4.51 | 5.19 | 5.14 | -0.38 | 0.14 | -0.37 | 3.25 | 4.16 | 2.60 | -0.03 | -0.47 | -0.63 | 2.336 | 0.714 | 47.03 | 19.7 |
| 6.6 | 3.92 | 3.18 | 4.90 | -0.25 | 0.62 | 0.31 | 2.49 | 3.32 | 2.66 | -0.23 | -0.13 | -0.56 | 2.109 | 0.670 | 44.79 | 17.0 |
| 6.7 | 3.95 | 3.30 | 4.46 | -0.06 | 0.36 | 0.30 | 2.11 | 1.77 | 2.82 | -0.21 | 0.46 | -0.07 | 2.050 | 0.545 | 36.99 | 14.4 |
| 6.8 | 4.19 | 4.18 | 4.30 | 0.00 | -0.09 | 0.14 | 1.76 | 1.41 | 2.35 | -0.13 | 0.26 | -0.02 | 2.101 | 0.438 | 30.17 | 14.4 |
| 6.9 | 4.66 | 4.77 | 4.65 | -0.01 | 0.05 | 0.09 | 1.74 | 1.60 | 2.20 | -0.04 | 0.08 | -0.05 | 2.206 | 0.419 | 29.32 | 15.6 |
| 7.0 | 5.00 | 5.09 | 4.95 | -0.09 | 0.04 | 0.06 | 2.12 | 2.12 | 2.56 | -0.07 | 0.16 | -0.02 | 2.292 | 0.494 | 35.07 | 17.3 |
| 7.1 | 4.91 | 4.91 | 4.77 | -0.04 | 0.02 | 0.05 | 2.53 | 2.47 | 2.82 | -0.14 | 0.13 | -0.12 | 2.278 | 0.572 | 41.19 | 17.7 |
| 7.2 | 4.78 | 4.88 | 4.78 | 0.03 | 0.03 | 0.18 | 2.60 | 2.61 | 2.93 | -0.09 | 0.20 | -0.06 | 2.274 | 0.596 | 43.50 | 17.9 |
| 7.3 | 4.86 | 4.78 | 4.65 | -0.01 | -0.14 | 0.11 | 2.70 | 2.72 | 3.17 | -0.01 | 0.25 | 0.04 | 2.273 | 0.630 | 46.63 | 18.2 |
| 7.4 | 4.99 | 4.84 | 4.55 | -0.13 | -0.30 | 0.10 | 2.99 | 2.81 | 3.22 | -0.07 | 0.05 | 0.02 | 2.286 | 0.658 | 49.34 | 18.6 |
| 7.5 | 4.74 | 4.77 | 4.46 | -0.03 | -0.18 | 0.05 | 3.48 | 2.99 | 3.42 | -0.22 | -0.25 | 0.03 | 2.276 | 0.724 | 55.06 | 19.1 |
| 7.6 | 4.29 | 4.76 | 4.24 | 0.07 | 0.15 | 0.13 | 3.38 | 2.96 | 3.46 | -0.12 | -0.31 | 0.00 | 2.228 | 0.733 | 56.47 | 18.8 |
| 7.7 | 4.41 | 5.07 | 4.18 | 0.03 | 0.39 | 0.12 | 3.35 | 3.13 | 3.50 | -0.13 | -0.05 | 0.15 | 2.257 | 0.737 | 57.54 | 19.1 |
| 7.8 | 4.12 | 5.03 | 3.94 | 0.12 | 0.30 | 0.00 | 3.55 | 3.75 | 3.55 | -0.12 | 0.22 | 0.20 | 2.239 | 0.807 | 63.83 | 19.6 |
| 7.9 | 3.96 | 4.46 | 3.79 | 0.08 | 0.17 | -0.18 | 3.24 | 3.93 | 3.30 | -0.09 | 0.27 | 0.17 | 2.172 | 0.803 | 64.31 | 18.8 |
| 8.0 | 4.31 | 4.44 | 4.05 | 0.18 | 0.13 | -0.23 | 3.05 | 3.64 | 3.06 | -0.10 | 0.30 | -0.04 | 2.194 | 0.741 | 60.07 | 18.3 |
| 8.1 | 4.74 | 4.70 | 4.52 | 0.21 | 0.07 | -0.11 | 3.46 | 3.82 | 3.24 | 0.03 | 0.38 | -0.15 | 2.289 | 0.766 | 62.88 | 19.7 |
| 8.2 | 4.56 | 4.78 | 4.70 | 0.16 | -0.08 | -0.05 | 4.19 | 4.30 | 3.99 | 0.11 | 0.46 | -0.12 | 2.339 | 0.889 | 73.90 | 21.6 |
| 8.3 | 3.84 | 4.46 | 3.99 | 0.08 | -0.29 | -0.02 | 4.39 | 4.89 | 4.52 | 0.23 | 0.38 | -0.19 | 2.265 | 1.016 | 85.48 | 22.5 |
| 8.4 | 3.48 | 3.78 | 3.47 | -0.19 | -0.36 | 0.07 | 4.03 | 5.26 | 4.29 | 0.15 | 0.23 | -0.15 | 2.162 | 1.046 | 89.09 | 22.1 |
| 8.5 | 3.62 | 2.92 | 3.34 | -0.10 | -0.40 | 0.12 | 3.71 | 5.07 | 4.03 | -0.19 | 0.11 | -0.21 | 2.084 | 1.025 | 88.29 | 21.2 |
| 8.6 | 3.87 | 2.57 | 3.29 | 0.24 | -0.38 | 0.35 | 3.90 | 4.44 | 3.95 | -0.08 | -0.07 | -0.05 | 2.058 | 0.995 | 86.77 | 20.7 |
| 8.7 | 3.73 | 2.58 | 3.25 | 0.16 | -0.21 | 0.20 | 4.20 | 3.99 | 3.79 | 0.27 | -0.20 | 0.22 | 2.037 | 0.981 | 86.52 | 20.0 |
| 8.8 | 3.46 | 2.72 | 3.38 | -0.17 | -0.08 | -0.02 | 4.20 | 3.58 | 3.69 | 0.23 | -0.09 | 0.25 | 2.020 | 0.947 | 84.45 | 19.3 |
| 8.9 | 3.41 | 3.11 | 3.46 | -0.22 | -0.10 | -0.23 | 4.13 | 3.35 | 3.79 | -0.01 | -0.10 | 0.10 | 2.043 | 0.919 | 82.87 | 19.1 |
| 9.0 | 3.40 | 3.58 | 3.52 | -0.06 | 0.00 | -0.19 | 4.18 | 3.41 | 3.75 | -0.16 | -0.07 | -0.16 | 2.080 | 0.909 | 82.90 | 19.3 |
| 9.1 | 3.32 | 3.90 | 3.74 | 0.16 | 0.00 | 0.00 | 4.19 | 3.80 | 3.91 | 0.00 | -0.01 | -0.31 | 2.127 | 0.933 | 86.04 | 20.1 |
| 9.2 | 3.30 | 3.88 | 3.71 | -0.01 | 0.00 | 0.29 | 4.20 | 4.17 | 4.27 | 0.19 | 0.09 | -0.23 | 2.144 | 0.983 | 91.63 | 21.0 |
| 9.3 | 3.35 | 3.90 | 3.49 | -0.13 | -0.15 | 0.32 | 4.22 | 4.41 | 4.31 | 0.10 | 0.13 | 0.01 | 2.143 | 1.006 | 94.79 | 21.3 |
| 9.4 | 3.42 | 3.88 | 3.69 | -0.15 | -0.30 | 0.26 | 4.35 | 4.82 | 4.33 | 0.05 | 0.03 | 0.16 | 2.176 | 1.034 | 98.54 | 22.0 |
| 9.5 | 3.43 | 3.65 | 3.80 | -0.15 | -0.32 | 0.15 | 4.55 | 5.20 | 4.78 | 0.02 | -0.29 | 0.23 | 2.200 | 1.102 | 106.06 | 23.1 |
| 9.6 | 3.29 | 3.27 | 3.50 | -0.20 | 0.06 | 0.05 | 4.82 | 5.46 | 5.36 | 0.00 | -0.45 | 0.31 | 2.185 | 1.192 | 116.03 | 24.4 |
| 9.7 | 3.11 | 3.00 | 2.82 | -0.19 | 0.35 | -0.17 | 4.78 | 5.46 | 5.44 | -0.08 | -0.22 | 0.26 | 2.120 | 1.233 | 121.19 | 24.7 |
| 9.8 | 3.35 | 2.85 | 2.56 | -0.24 | 0.38 | -0.19 | 4.94 | 5.73 | 5.19 | -0.08 | 0.06 | 0.11 | 2.116 | 1.249 | 124.04 | 25.0 |
| 9.9 | 3.19 | 2.30 | 2.49 | -0.32 | 0.28 | -0.24 | 5.50 | 5.90 | 4.99 | -0.28 | 0.25 | 0.08 | 2.090 | 1.307 | 131.14 | 25.8 |
| 10.0 | 2.69 | 1.91 | 2.68 | -0.08 | 0.16 | -0.32 | 5.81 | 5.65 | 5.10 | -0.50 | 0.38 | -0.07 | 2.056 | 1.342 | 136.02 | 26.2 |
| 10.1 | 2.15 | 1.82 | 2.43 | 0.16 | -0.03 | -0.25 | 5.72 | 5.51 | 5.34 | -0.39 | 0.43 | -0.30 | 2.007 | 1.376 | 140.84 | 26.6 |
| 10.2 | 2.06 | 1.64 | 2.35 | 0.21 | -0.15 | 0.01 | 5.54 | 5.47 | 5.30 | -0.30 | 0.42 | -0.43 | 1.976 | 1.375 | 142.14 | 26.4 |
| 10.3 | 1.89 | 1.60 | 2.34 | 0.30 | -0.35 | 0.26 | 5.65 | 5.29 | 5.53 | -0.22 | 0.41 | -0.31 | 1.970 | 1.393 | 145.40 | 26.8 |
| 10.4 | 1.70 | 1.71 | 2.08 | 0.29 | -0.53 | 0.35 | 5.62 | 5.48 | 5.85 | -0.08 | 0.22 | -0.16 | 1.971 | 1.433 | 151.08 | 27.7 |
| 10.5 | 1.53 | 1.39 | 1.58 | 0.26 | -0.51 | 0.40 | 5.75 | 5.79 | 6.03 | -0.05 | 0.01 | 0.09 | 1.943 | 1.508 | 160.48 | 29.1 |
| 10.6 | 1.13 | 0.96 | 1.10 | 0.25 | -0.47 | 0.19 | 5.78 | 5.79 | 5.81 | 0.00 | -0.11 | 0.21 | 1.865 | 1.554 | 166.93 | 29.9 |
| 10.7 | 0.92 | 0.58 | 1.00 | 0.25 | -0.39 | 0.15 | 5.61 | 5.68 | 5.59 | 0.05 | -0.21 | 0.20 | 1.806 | 1.557 | 168.90 | 30.0 |
| 10.8 | 0.77 | 0.37 | 0.94 | 0.19 | -0.35 | 0.03 | 5.61 | 5.40 | 5.56 | 0.11 | -0.26 | 0.24 | 1.769 | 1.560 | 170.81 | 30.1 |
| 10.9 | 0.48 | 0.31 | 0.81 | 0.12 | -0.27 | -0.08 | 5.59 | 5.34 | 5.65 | 0.10 | -0.41 | 0.14 | 1.745 | 1.584 | 174.98 | 30.6 |
| 11.0 | 0.28 | 0.09 | 0.53 | 0.09 | -0.04 | -0.04 | 5.45 | 5.26 | 5.73 | 0.06 | -0.42 | 0.02 | 1.701 | 1.610 | 179.52 | 31.2 |
| 11.1 | 0.03 | -0.03 | 0.26 | 0.15 | 0.04 | 0.06 | 5.44 | 5.18 | 5.77 | -0.01 | -0.30 | 0.03 | 1.666 | 1.640 | 184.48 | 32.0 |
| 11.2 | -0.25 | -0.29 | -0.22 | 0.27 | 0.11 | 0.06 | 5.21 | 5.16 | 5.78 | 0.06 | -0.25 | 0.10 | 1.603 | 1.680 | 190.70 | 33.2 |
| 11.3 | -0.36 | -0.63 | -0.63 | 0.27 | 0.11 | 0.07 | 5.06 | 4.98 | 5.52 | 0.20 | -0.11 | 0.11 | 1.529 | 1.696 | 194.22 | 34.1 |
| 11.4 | -0.56 | -0.86 | -1.01 | 0.20 | 0.04 | 0.04 | 4.93 | 4.63 | 5.25 | 0.34 | -0.08 | 0.23 | 1.448 | 1.705 | 197.02 | 35.0 |
| 11.5 | -0.75 | -0.88 | -1.28 | 0.02 | 0.00 | -0.11 | 4.75 | 4.28 | 4.68 | 0.40 | -0.09 | 0.20 | 1.360 | 1.680 | 195.80 | 35.2 |
| 11.6 | -0.95 | -0.84 | -1.13 | -0.10 | 0.00 | -0.11 | 4.50 | 4.08 | 4.22 | 0.35 | -0.11 | 0.13 | 1.304 | 1.635 | 192.25 | 34.6 |
| 11.7 | -0.97 | -0.80 | -0.99 | -0.22 | 0.00 | -0.12 | 4.18 | 3.91 | 4.06 | 0.29 | -0.14 | 0.12 | 1.272 | 1.592 | 188.83 | 33.8 |
| 11.8 | -0.94 | -0.81 | -1.03 | -0.30 | 0.07 | -0.15 | 4.07 | 3.86 | 3.98 | 0.15 | -0.17 | 0.10 | 1.254 | 1.582 | 189.15 | 33.8 |
| 11.9 | -1.10 | -0.90 | -1.05 | -0.28 | 0.11 | -0.19 | 3.93 | 3.63 | 3.70 | 0.01 | -0.09 | 0.07 | 1.199 | 1.566 | 188.87 | 34.2 |
| 12.0 | -1.16 | -0.78 | -0.90 | -0.22 | 0.08 | -0.22 | 3.56 | 3.46 | 3.59 | -0.09 | -0.04 | 0.01 | 1.165 | 1.518 | 184.59 | 33.4 |
| 12.1 | -0.93 | -0.76 | -0.89 | -0.09 | 0.03 | -0.19 | 3.32 | 3.44 | 3.52 | -0.12 | -0.07 | -0.07 | 1.156 | 1.482 | 181.72 | 32.5 |
| 12.2 | -0.81 | -0.78 | -0.83 | -0.03 | 0.09 | -0.14 | 3.33 | 3.30 | 3.46 | -0.07 | -0.11 | -0.10 | 1.151 | 1.461 | 180.61 | 31.9 |
| 12.3 | -0.81 | -0.71 | -0.91 | -0.04 | 0.13 | -0.10 | 3.29 | 3.20 | 3.48 | -0.04 | -0.06 | -0.13 | 1.143 | 1.454 | 181.29 | 31.8 |
| 12.4 | -0.78 | -0.62 | -1.01 | -0.04 | 0.12 | -0.03 | 3.21 | 3.11 | 3.27 | -0.07 | 0.00 | -0.15 | 1.117 | 1.432 | 179.95 | 31.6 |
| 12.5 | -0.70 | -0.47 | -0.91 | 0.02 | 0.08 | 0.04 | 3.24 | 3.18 | 3.12 | -0.07 | -0.01 | -0.08 | 1.132 | 1.406 | 178.08 | 30.6 |
| 13.0 | -1.02 | -1.06 | -1.11 | -0.03 | 0.09 | -0.05 | 2.88 | 2.98 | 3.03 | 0.08 | 0.02 | -0.10 | 1.021 | 1.451 | 191.22 | 34.1 |
| 13.5 | -1.12 | -1.28 | -1.32 | -0.12 | -0.09 | 0.01 | 2.35 | 2.54 | 2.44 | 0.06 | 0.07 | -0.11 | 0.866 | 1.411 | 193.05 | 36.7 |
| 14.0 | -1.15 | -1.21 | -1.21 | -0.04 | -0.08 | 0.11 | 2.01 | 1.90 | 1.80 | -0.14 | -0.06 | 0.01 | 0.726 | 1.311 | 186.04 | 38.3 |
| 14.5 | -1.05 | -1.08 | -0.97 | 0.00 | 0.02 | 0.02 | 1.52 | 1.51 | 1.52 | 0.02 | -0.02 | 0.04 | 0.633 | 1.198 | 176.11 | 38.3 |
| 15.0 | -0.80 | -0.84 | -0.82 | -0.01 | -0.03 | -0.01 | 1.30 | 1.17 | 1.20 | -0.01 | -0.03 | -0.03 | 0.572 | 1.072 | 162.92 | 36.9 |
| 15.5 | -0.59 | -0.66 | -0.56 | 0.01 | 0.01 | 0.00 | 1.19 | 1.09 | 1.07 | -0.09 | 0.03 | 0.00 | 0.578 | 0.967 | 151.99 | 32.6 |
| 16.0 | -0.46 | -0.40 | -0.37 | 0.08 | -0.06 | 0.01 | 1.02 | 1.01 | 1.03 | -0.03 | -0.02 | 0.03 | 0.586 | 0.869 | 141.00 | 28.4 |
| 16.5 | -0.36 | -0.32 | -0.28 | 0.05 | -0.01 | -0.03 | 0.96 | 1.03 | 0.99 | 0.02 | -0.04 | -0.01 | 0.600 | 0.826 | 138.15 | 26.1 |
| 17.0 | -0.38 | -0.39 | -0.38 | -0.03 | 0.02 | -0.04 | 0.95 | 1.01 | 1.03 | 0.06 | -0.02 | 0.02 | 0.584 | 0.852 | 146.88 | 27.8 |
| 17.5 | -0.32 | -0.30 | -0.32 | 0.02 | -0.02 | 0.03 | 0.75 | 0.76 | 0.85 | 0.02 | -0.04 | -0.02 | 0.516 | 0.763 | 135.25 | 28.4 |
| 18.0 | -0.28 | -0.22 | -0.30 | -0.03 | 0.05 | 0.02 | 0.69 | 0.68 | 0.73 | 0.01 | -0.05 | -0.03 | 0.492 | 0.714 | 130.28 | 28.0 |
| 18.5 | -0.13 | -0.13 | -0.16 | 0.00 | 0.05 | 0.00 | 0.64 | 0.63 | 0.64 | -0.01 | 0.01 | 0.01 | 0.507 | 0.628 | 117.76 | 24.0 |
| 19.0 | -0.11 | -0.07 | -0.10 | -0.01 | 0.03 | 0.01 | 0.61 | 0.60 | 0.65 | 0.00 | 0.01 | -0.02 | 0.515 | 0.600 | 115.54 | 22.4 |
| 19.5 | -0.07 | -0.02 | -0.11 | -0.03 | 0.01 | 0.04 | 0.52 | 0.62 | 0.60 | 0.02 | 0.02 | 0.00 | 0.508 | 0.569 | 112.50 | 21.9 |
| 20.0 | 0.04 | 0.02 | -0.04 | -0.03 | 0.00 | 0.00 | 0.48 | 0.54 | 0.51 | -0.03 | 0.01 | 0.01 | 0.508 | 0.503 | 101.88 | 19.7 |
| 20.5 | 0.06 | 0.00 | 0.02 | 0.00 | -0.01 | -0.02 | 0.49 | 0.48 | 0.47 | -0.01 | 0.04 | 0.00 | 0.502 | 0.474 | 98.58 | 19.1 |
| 21.0 | 0.11 | 0.10 | 0.07 | 0.01 | -0.02 | 0.02 | 0.43 | 0.45 | 0.38 | -0.02 | -0.01 | 0.00 | 0.513 | 0.410 | 87.37 | 16.6 |
| 21.5 | 0.12 | 0.07 | 0.13 | 0.00 | -0.02 | -0.01 | 0.43 | 0.41 | 0.40 | 0.00 | -0.01 | 0.02 | 0.517 | 0.403 | 87.76 | 16.1 |
| 22.0 | 0.13 | 0.13 | 0.15 | 0.00 | -0.02 | -0.01 | 0.40 | 0.36 | 0.37 | 0.01 | -0.03 | 0.00 | 0.517 | 0.364 | 81.16 | 15.1 |
| 22.5 | 0.14 | 0.15 | 0.16 | -0.01 | 0.00 | -0.01 | 0.33 | 0.30 | 0.33 | -0.01 | -0.02 | 0.01 | 0.502 | 0.319 | 72.74 | 14.8 |
| 23.0 | 0.20 | 0.19 | 0.21 | 0.01 | 0.01 | -0.02 | 0.32 | 0.28 | 0.31 | -0.01 | -0.02 | -0.02 | 0.532 | 0.287 | 66.90 | 12.4 |
| 23.5 | 0.22 | 0.26 | 0.24 | 0.00 | 0.01 | 0.00 | 0.29 | 0.26 | 0.29 | 0.01 | -0.01 | -0.01 | 0.550 | 0.254 | 60.45 | 10.8 |
| 24.0 | 0.22 | 0.26 | 0.23 | 0.00 | 0.02 | 0.02 | 0.26 | 0.25 | 0.26 | 0.00 | -0.01 | -0.02 | 0.540 | 0.240 | 58.42 | 11.1 |
| 24.5 | 0.26 | 0.27 | 0.27 | 0.00 | 0.01 | 0.00 | 0.22 | 0.24 | 0.24 | 0.00 | 0.00 | 0.01 | 0.559 | 0.207 | 51.28 | 9.6 |
| 25.0 | 0.31 | 0.31 | 0.29 | 0.00 | 0.01 | 0.00 | 0.20 | 0.20 | 0.22 | 0.01 | 0.01 | 0.00 | 0.576 | 0.179 | 45.41 | 8.5 |

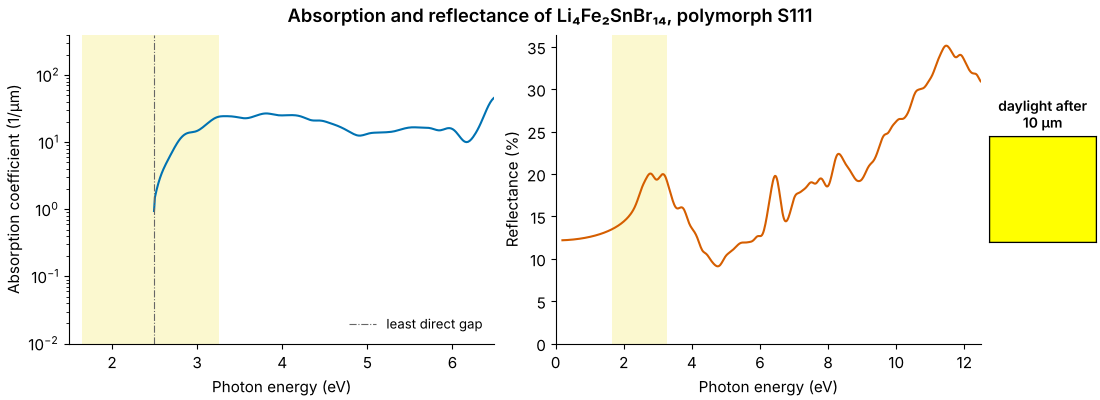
The absorption coefficient of the mean permittivity (left), and the reflectance face on as a mean over polarisations, smoothed by 0.05 eV (middle), moved up by 0.67 eV to HSE06's gap. Yellow marks the visible range. The square is the colour of daylight after 10 µm of the crystal, with no loss to reflection.

Daylight that has passed 10 µm of the crystal has the CIELAB coordinates L* 97, a* -22, b* 123, which is yellow. With no shift it has L* 2, a* 15, b* 3, which is black. Daylight and the eye are the CIE's standards, D65 and the observer of 1931.

These are the most prominent peaks of the mean ε₂ between bands below 12 eV, after smoothing by 0.1 eV. The shares are those of the transitions within 0.25 eV of each, by the shells on which they start and end.

| Energy (eV) | ε₂ | Largest shares |
| --- | --- | --- |
| 3.26 | 3.17 | Br p → Fe d 61% and Br p → Br p 26% |
| 6.54 | 2.82 | Br p → Br p 34%, Br p → Fe d 15% and Br p → Sn s 12% |
| 8.36 | 4.45 | Br p → Br p 23%, Br p → Sn p 21% and Br p → Br d 17% |
| 10.54 | 5.77 | Br p → Br d 35%, Br p → Br p 24% and Br p → Fe p 8% |

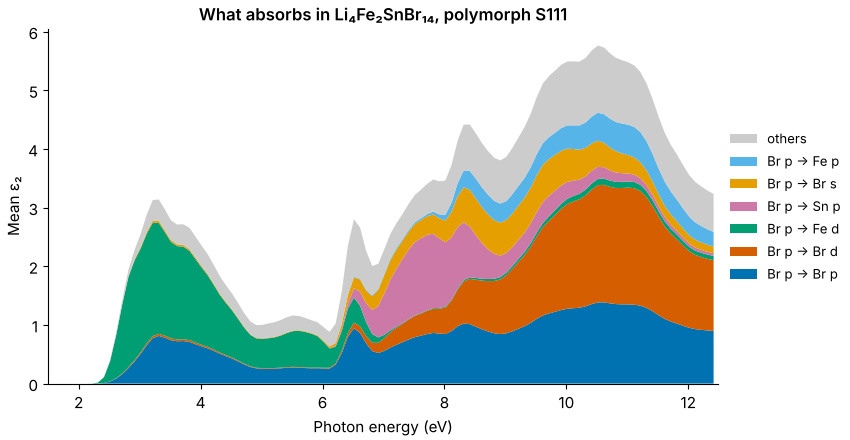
The mean ε₂, moved up by 0.67 eV to HSE06's gap, smoothed by 0.1 eV and split by the shells on which its transitions start and end. The shares are those at the coarser mesh's points, by the states' weights in the atoms' spheres.

#### Energy loss and films

A fast electron loses energy in proportion to −Im(1/ε), which peaks at a plasmon, where ε₁ passes through zero. A peak at which ε₁ stays far from zero comes from transitions between bands, and the main plasmon can lie above the range shown. Local fields, which are left out, move such peaks, and transitions above 30 eV count here only by their static part.

A free-standing film of thickness d passes the share |(1 − r²) e^(iδ) / (1 − r² e^(2iδ))|² of the light, with r = (√ε − 1)/(√ε + 1) and δ = 2π √ε d/λ. The table gives it in %, for the mean permittivity.

| Wavelength (nm) | 50 nm | 200 nm | 1000 nm |
| --- | --- | --- | --- |
| 193 | 11.0 | 0.1 | 0.0 |
| 248 | 44.2 | 5.8 | 0.0 |
| 355 | 23.2 | 0.7 | 0.0 |
| 405 | 27.1 | 2.5 | 0.0 |
| 486 | 43.2 | 47.9 | 4.7 |
| 589 | 58.5 | 55.3 | 60.0 |
| 656 | 63.5 | 63.1 | 67.2 |
| 1064 | 81.4 | 80.3 | 99.3 |
| 1550 | 90.1 | 61.0 | 69.7 |
| 2500 | 95.9 | 67.7 | 67.3 |

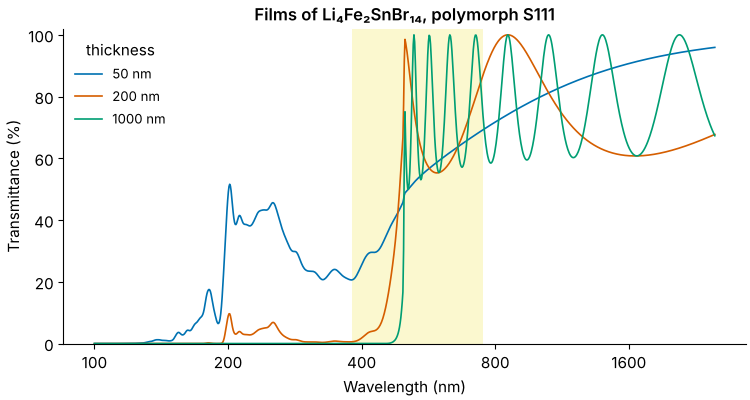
The transmittance of free-standing films of fine grains, with their interference fringes, moved up by 0.67 eV to HSE06's gap. Yellow marks the visible range.

#### Refractive index

Under the gap the principal indices are the roots of the tensor's eigenvalues, and the birefringence is the greatest less the least. The lattice's part, which lowers the index in the infrared, is left out.

| Wavelength (nm) | Least | Middle | Greatest | Mean | Birefringence |
| --- | --- | --- | --- | --- | --- |
| 589 | 2.219 | 2.250 | 2.280 | 2.250 | 0.062 |
| 656 | 2.170 | 2.201 | 2.226 | 2.199 | 0.056 |
| 1064 | 2.086 | 2.114 | 2.131 | 2.110 | 0.045 |
| 1550 | 2.065 | 2.092 | 2.108 | 2.088 | 0.042 |
| 2500 | 2.055 | 2.082 | 2.096 | 2.078 | 0.041 |
| 5000 | 2.051 | 2.077 | 2.091 | 2.073 | 0.040 |

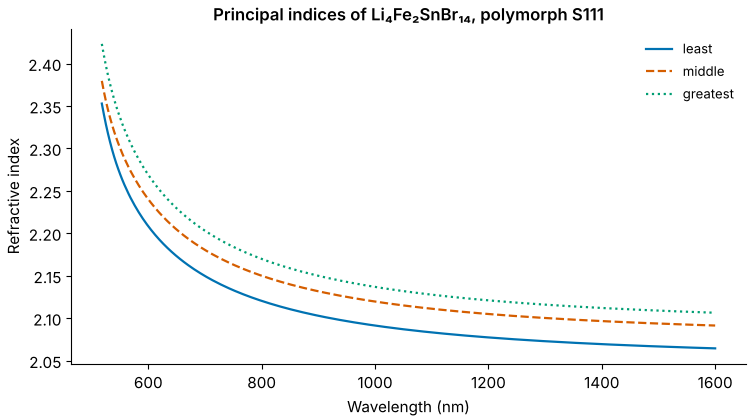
The three principal refractive indices where the crystal doesn't absorb by direct transitions, moved up by 0.67 eV to HSE06's gap. The lattice's part is left out.

Up to 1.87 eV the mean permittivity fits Sellmeier's form n² = 3.0584 + 1.2318 λ²/(λ² − 0.13167), with λ in µm, and misses by 4.4e-04 as a root mean square. From it come the group index, n − λ dn/dλ, and the dispersion of the group velocity, λ³/(2πc²) d²n/dλ². The lattice's part, which turns the dispersion negative in the infrared, is left out.

| Wavelength (nm) | Index | Group index | Dispersion (fs²/mm) |
| --- | --- | --- | --- |
| 1064 | 2.110 | 2.197 | 571 |
| 1550 | 2.088 | 2.125 | 319 |
| 2500 | 2.078 | 2.091 | 178 |

#### As a solar absorber

A film of thickness d with a mirror behind it absorbs the share 1 − exp(−2αd) of each energy in the standard spectrum AM1.5G (ASTM G173, 1000 W/m²), which gives its short-circuit current J. Its dark current is taken as the emission of a perfect absorber with its gap of 2.4879 eV, without spin–orbit coupling, at 300 K: J₀ = 2πq (kT)³ (x² + 2x + 2) exp(−x)/(h³c²) = 4.15e-36 mA/cm², with q the electron's charge and x the gap over kT. So a weak edge lowers the current, and isn't allowed to raise the open-circuit voltage, V = kT ln(J/J₀ + 1)/q. The efficiency is the greatest power on the diode's curve, J × V × the fill factor, over the sunlight's. All the sunlight above the gap would give 6.4 mA/cm² and 12.8%, which is Shockley and Queisser's limit. Defects, reflection and transport are left out.

| Thickness (nm) | J (mA/cm²) | Share of the light above the gap (%) | V (V) | Fill factor | Efficiency (%) |
| --- | --- | --- | --- | --- | --- |
| 50 | 3.76 | 59 | 2.140 | 0.935 | 7.5 |
| 100 | 4.88 | 77 | 2.147 | 0.935 | 9.8 |
| 200 | 5.63 | 89 | 2.151 | 0.935 | 11.3 |
| 500 | 6.14 | 97 | 2.153 | 0.936 | 12.4 |
| 1000 | 6.25 | 98 | 2.154 | 0.936 | 12.6 |
| 2000 | 6.28 | 99 | 2.154 | 0.936 | 12.6 |
| 5000 | 6.28 | 99 | 2.154 | 0.936 | 12.6 |

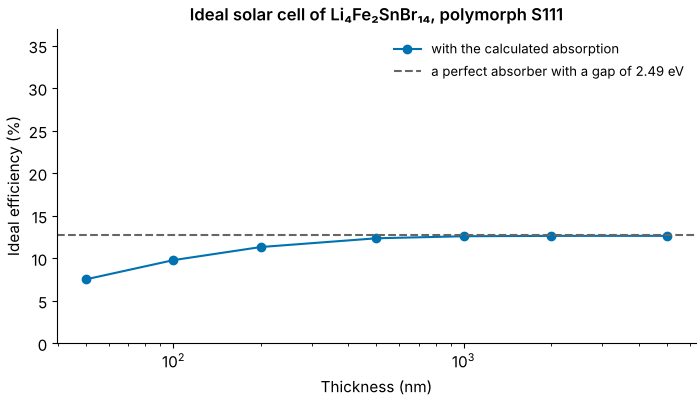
An ideal solar cell's efficiency against the film's thickness, with two passes of the light and a perfect absorber's dark current.

#### Error bars

Each value was found again from the coarser mesh's spectrum, and with the gap raised by its own error bar. Its error bar is the root of the sum of the two changes' squares. That covers the sampling of the Brillouin zone alone, and not along a₁ and a₃, where both meshes have the same count. The last column has each value with r²SCAN+rVV10+U's own gap, and so shows how much it hangs on the functional. Neither covers excitons, local fields or the lattice's motion.

|  | Finer mesh | Coarser mesh | Gap raised by its error bar | ± | With no shift |
| --- | --- | --- | --- | --- | --- |
| Mean electronic permittivity after the shift | 4.290 | 4.315 | 4.286 | 0.025 | 4.689 |
| Least principal permittivity | 4.199 | 4.214 | 4.195 | 0.016 | 4.577 |
| Greatest principal permittivity | 4.364 | 4.395 | 4.360 | 0.032 | 4.784 |
| Mean index at 589 nm | 2.2498 | 2.2619 | 2.2474 | 0.0123 | – |
| Birefringence at 589 nm without local fields | 0.0617 | 0.0711 | 0.0615 | 0.0094 | – |
| Energy at which absorption first reaches 1 per µm (eV) | 2.494 | 2.493 | 2.512 | 0.018 | 1.838 |
| Absorption 0.5 eV above the least direct gap (1/µm) | 14.64 | 14.83 | 14.67 | 0.19 | 11.23 |
| Absorption 1 eV above the least direct gap (1/µm) | 23.30 | 24.32 | 23.35 | 1.02 | 18.57 |
| Ideal solar efficiency of a 500 nm film (%) | 12.36 | 12.43 | 12.12 | 0.25 | 25.60 |
| Ideal solar efficiency of a 2 µm film (%) | 12.64 | 12.64 | 12.46 | 0.18 | 26.45 |
| Solar limit of a perfect absorber with the same gap (%) | 12.80 | 12.80 | 12.66 | 0.14 | 26.71 |
| Reflectance at 589 nm (%) | 14.79 | 14.96 | 14.75 | 0.18 | 20.60 |

The error bar of HSE06's gaps is the 0.0071 eV between its two meshes, and covers the mesh alone.

#### Limits

The shift rests on HSE06. Another hybrid can give another gap, which the error bars don't cover.

Local fields differ between the axes, so they can change the birefringence by far more than its error bar here. A self-consistent response to a field includes them, and this spectrum doesn't.

Gaussians at a few k-points give the absorption just above the edge as separate bumps, and what they spill under the least direct gap is cut from ε₂ but kept in ε₁. So the onset and any thin film's efficiency are rough.

Transitions within an open shell (d–d or f–f), which are weak but can set a crystal's colour, aren't described by independent electrons. Nor are the multiplets and the pull of a hole left in such a shell, so an edge that starts on one is rough.



Further known sources of error: the limited number of empty bands.
